# Simulated properties of Zn3BP3O12, polymorph S13

The nominal charges in Zn3BP3O12 are Zn +2, B +3, P +5 and O -2. A structure search gave the polymorphs and their orderings their names. “The learned potential” is the interatomic potential of that search. Our DFT code, like VASP, is a plane-wave DFT code. These logs supplement a report on the compound, whose other calculations supply the inputs that aren't derived here.

S13, an ordered state, as relaxed in r²SCAN+rVV10 with no U, in fractional coordinates:
P1; a 4.646, b 6.448, c 7.604, α 112.4, β 97.1, γ 92.5
Zn 0.299 0.401 0.013
Zn 0.789 0.166 0.522
Zn 0.756 0.658 0.476
B 0.251 0.875 0.936
P 0.751 0.083 0.903
P 0.243 0.482 0.628
P 0.240 0.835 0.278
O 0.024 0.398 0.441
O 0.160 0.755 0.051
O 0.088 0.081 0.976
O 0.964 0.855 0.370
O 0.695 0.983 0.684
O 0.389 0.626 0.286
O 0.161 0.335 0.738
O 0.565 0.487 0.613
O 0.167 0.731 0.734
O 0.426 0.054 0.353
O 0.568 0.941 0.982
O 0.705 0.330 0.994
Zn has 5 or 6 O at 1.92–2.32 Å; B has 4 O at 1.45–1.51 Å; P has 4 O at 1.49–1.60 Å.
By those neighbours, the Zn polyhedra share corners and edges with one another and form sheets; no two B share an anion; no two P share an anion. All the bonds between cations and anions together form a three-dimensional network.

A calculation below may use another cell or other axes, or relax the structure again.

## Charges and bonding of Zn3BP3O12 in polymorph S13

It is one ordered structure, in space group P1.

Bader's analysis divides space at the surfaces across which the electron density has no gradient, so that each nucleus has a basin. The basins were found in the density of all electrons, rebuilt from the projector-augmented waves, with the weights of Yu and Trinkle in critic2. The smooth valence density was then added up in them, since a grid can't resolve the cusps at the nuclei.

The cell has 19 atoms, and these vectors in Å, which fix the axes x, y and z and all fractional coordinates: a₁ = (4.6457, -0.0001, -0.0123); a₂ = (-0.2785, 6.4420, -0.0093); a₃ = (-0.9168, -2.9337, 6.9546). The density is that of r²SCAN+rVV10 in VASP at 600 eV, on a 5×4×4 mesh of k-points, and is tabulated on a grid of 80×108×128 points.

```
       N       E                     dE             d eps       ncg     rms          rms(c)
DAV:   1    -0.171243951121E+03   -0.17124E+03   -0.48706E+00 11776   0.308E+01    0.278E+00
DAV:   2    -0.171093783174E+03    0.15017E+00   -0.80115E-01 11032   0.314E+01    0.150E+00
DAV:   3    -0.171098291414E+03   -0.45082E-02   -0.14215E-01 13600   0.485E+00    0.105E+00
DAV:   4    -0.171098373149E+03   -0.81735E-04   -0.78631E-03 11720   0.107E+00    0.423E-01
DAV:   5    -0.171098131474E+03    0.24168E-03   -0.11785E-03 12864   0.452E-01    0.565E-02
DAV:   6    -0.171098164873E+03   -0.33399E-04   -0.46612E-04 13088   0.274E-01    0.319E-02
DAV:   7    -0.171098158796E+03    0.60767E-05   -0.20796E-05  6952   0.976E-02    0.138E-02
DAV:   8    -0.171098155756E+03    0.30403E-05   -0.97494E-06  5544   0.883E-02
   1 F= -.17109816E+03 E0= -.17109816E+03  d E =-.200129E-28
```

This is critic2's table, with the atoms in order of atomic number. Volumes are in bohr³, each of 0.14818 Å³. The last column has the valence electrons in each basin, and the columns cp, ncp and mult, which label the sites, aren't used. Nor are Pop and Lap, the sums of the whole density and its Laplacian, which the cusps spoil.

```
* Integrated atomic properties
# Integrable properties 1 to 4
# Id   cp   ncp   Name  Z   mult     Volume            Pop             Lap          electrons
  1    1    1      B    5   --   7.84214963E+00  2.54479691E+00  1.92494742E-01  5.51511860E-01
  2    2    2      O    8   --   9.65442754E+01  9.46106422E+00  7.58875382E-01  7.44577614E+00
  3    3    3      O    8   --   9.04965039E+01  9.56785983E+00  1.58908975E-01  7.57261583E+00
  4    4    4      O    8   --   8.75792984E+01  9.60055754E+00 -3.26832043E-01  7.54588968E+00
  5    5    5      O    8   --   9.87168621E+01  9.48651206E+00 -5.13400257E-01  7.47240785E+00
  6    6    6      O    8   --   9.18093486E+01  9.46191698E+00  3.97013420E+00  7.47235721E+00
  7    7    7      O    8   --   9.32223050E+01  9.45131237E+00 -5.87340493E-01  7.44913348E+00
  8    8    8      O    8   --   9.26757848E+01  9.47480763E+00  8.14839205E-03  7.46308773E+00
  9    9    9      O    8   --   9.55140345E+01  9.47179460E+00 -1.74074020E-01  7.47453238E+00
  10   10   10     O    8   --   8.57466350E+01  9.60867903E+00 -2.38772875E-02  7.58151942E+00
  11   11   11     O    8   --   9.79535595E+01  9.49695507E+00 -6.70707087E-02  7.46808036E+00
  12   12   12     O    8   --   9.98165060E+01  9.55931748E+00 -6.04001113E-01  7.57262567E+00
  13   13   13     O    8   --   1.09111629E+02  9.45639332E+00 -7.37817595E-01  7.46816677E+00
  14   14   14     P    15  --   2.01880048E+01  1.12101062E+01  7.63736786E-01  1.24888115E+00
  15   15   15     P    15  --   1.99031290E+01  1.10594402E+01  9.14088520E-02  1.25720865E+00
  16   16   16     P    15  --   2.04250037E+01  1.10895260E+01  1.00551782E+00  1.24772674E+00
  17   17   17     Zn   30  --   6.91173175E+01  2.77655929E+01  4.11312251E-02  1.05807666E+01
  18   18   18     Zn   30  --   6.24145680E+01  3.09090270E+01 -4.15434776E+00  1.05636471E+01
  19   19   19     Zn   30  --   6.40753892E+01  2.82455453E+01  1.98404904E-01  1.05640652E+01
------------------------------------------------------------------------------------------------
  Sum                            1.40315230E+03  2.36921205E+02 -7.56178453E-12  1.26000000E+02
```

critic2 took 2.4 s, reading the grids included, with 16 threads (Intel(R) Xeon(R) Processor).

The basins hold 126.000 of the cell's 126 valence electrons, and fill 207.93 of its 207.93 Å³. An atom's charge is the valence count that the calculation gives it, less the electrons N in its basin. Its radius is that of a sphere of the basin's volume.

| Site | Atoms | Fractional position | Valence | N | Charge (e) | Volume (Å³) | Radius (Å) |
| --- | --- | --- | --- | --- | --- | --- | --- |
| Zn1 | 1 | 0.299 0.401 0.013 | 12 | 10.581 | +1.419 | 10.24 | 1.35 |
| Zn2 | 1 | 0.789 0.166 0.522 | 12 | 10.564 | +1.436 | 9.25 | 1.30 |
| Zn3 | 1 | 0.756 0.658 0.476 | 12 | 10.564 | +1.436 | 9.49 | 1.31 |
| B | 1 | 0.251 0.875 0.936 | 3 | 0.551 | +2.449 | 1.16 | 0.65 |
| P1 | 1 | 0.751 0.083 0.903 | 5 | 1.249 | +3.751 | 2.99 | 0.89 |
| P2 | 1 | 0.243 0.482 0.628 | 5 | 1.257 | +3.743 | 2.95 | 0.89 |
| P3 | 1 | 0.240 0.835 0.278 | 5 | 1.248 | +3.752 | 3.03 | 0.90 |
| O1 | 1 | 0.024 0.398 0.441 | 6 | 7.446 | -1.446 | 14.31 | 1.51 |
| O2 | 1 | 0.160 0.755 0.051 | 6 | 7.573 | -1.573 | 13.41 | 1.47 |
| O3 | 1 | 0.088 0.081 0.976 | 6 | 7.546 | -1.546 | 12.98 | 1.46 |
| O4 | 1 | 0.964 0.855 0.370 | 6 | 7.472 | -1.472 | 14.63 | 1.52 |
| O5 | 1 | 0.695 0.983 0.684 | 6 | 7.472 | -1.472 | 13.60 | 1.48 |
| O6 | 1 | 0.389 0.626 0.286 | 6 | 7.449 | -1.449 | 13.81 | 1.49 |
| O7 | 1 | 0.161 0.335 0.738 | 6 | 7.463 | -1.463 | 13.73 | 1.49 |
| O8 | 1 | 0.565 0.487 0.613 | 6 | 7.474 | -1.474 | 14.15 | 1.50 |
| O9 | 1 | 0.167 0.731 0.734 | 6 | 7.582 | -1.582 | 12.71 | 1.45 |
| O10 | 1 | 0.426 0.054 0.353 | 6 | 7.468 | -1.468 | 14.52 | 1.51 |
| O11 | 1 | 0.568 0.941 0.982 | 6 | 7.573 | -1.573 | 14.79 | 1.52 |
| O12 | 1 | 0.705 0.330 0.994 | 6 | 7.468 | -1.468 | 16.17 | 1.57 |

For an error bar the charges were found again in r²SCAN with lighter settings: 500 eV, a 2×2×2 mesh, a grid of 64×90×108 points and no rVV10.

```
* Integrated atomic properties
# Integrable properties 1 to 4
# Id   cp   ncp   Name  Z   mult     Volume            Pop             Lap          electrons
  1    1    1      B    5   --   7.94868443E+00  2.56176684E+00  2.34878964E-02  5.59495868E-01
  2    2    2      O    8   --   9.66267048E+01  9.41527026E+00 -1.94449756E-01  7.44259471E+00
  3    3    3      O    8   --   9.07768689E+01  9.55468450E+00  3.37457701E-02  7.57011643E+00
  4    4    4      O    8   --   8.73870404E+01  9.50541826E+00 -1.30647639E-01  7.54100299E+00
  5    5    5      O    8   --   9.84217394E+01  9.51550924E+00 -2.34245817E-01  7.46856561E+00
  6    6    6      O    8   --   9.19873606E+01  9.42993947E+00 -6.21608356E-01  7.46912876E+00
  7    7    7      O    8   --   9.31885051E+01  9.45913626E+00 -8.76789833E-01  7.44631738E+00
  8    8    8      O    8   --   9.27909982E+01  9.43916265E+00  1.87196161E+00  7.46109883E+00
  9    9    9      O    8   --   9.52085602E+01  9.50098351E+00  9.37002646E-02  7.46911181E+00
  10   10   10     O    8   --   8.57336202E+01  9.55099059E+00  3.06354824E-01  7.57798455E+00
  11   11   11     O    8   --   9.79597858E+01  9.49558410E+00 -1.96285590E-01  7.46313599E+00
  12   12   12     O    8   --   9.95691944E+01  9.55105697E+00 -1.12748263E-01  7.56499618E+00
  13   13   13     O    8   --   1.08811509E+02  9.45513860E+00  3.00905816E-01  7.46295654E+00
  14   14   14     P    15  --   2.04429577E+01  1.10421701E+01  7.44053105E-01  1.26578741E+00
  15   15   15     P    15  --   2.00461465E+01  1.08376172E+01 -6.89069697E-01  1.27094742E+00
  16   16   16     P    15  --   2.06405883E+01  1.12302074E+01  1.99530582E+00  1.26291896E+00
  17   17   17     Zn   30  --   6.91520046E+01  2.90876357E+01 -2.81013722E+00  1.05795597E+01
  18   18   18     Zn   30  --   6.23687565E+01  2.71406935E+01  4.66135509E-01  1.05617662E+01
  19   19   19     Zn   30  --   6.40912783E+01  2.73099650E+01  3.03315563E-02  1.05625152E+01
------------------------------------------------------------------------------------------------
  Sum                            1.40315230E+03  2.33082930E+02 -3.24389821E-12  1.26000001E+02
```

critic2 took 2.0 s, reading the grids included, with 16 threads (Intel(R) Xeon(R) Processor).

Then they were found with those settings in the hybrid HSE06.

```
       N       E                     dE             d eps       ncg     rms          rms(c)
DAV:   1    -0.155933398481E+03   -0.15593E+03   -0.10479E+00  2080   0.639E+01    0.787E-01
DAV:   2    -0.155986961147E+03   -0.53563E-01   -0.51164E-01  1822   0.585E+00    0.104E+00
DAV:   3    -0.155984108980E+03    0.28522E-02   -0.25518E-02  2042   0.361E+00    0.876E-01
DAV:   4    -0.155982913814E+03    0.11952E-02   -0.10620E-02  1954   0.203E+00    0.657E-01
DAV:   5    -0.155982779220E+03    0.13459E-03   -0.14222E-03   930   0.669E-01    0.494E-01
DAV:   6    -0.155982677892E+03    0.10133E-03   -0.82618E-04   752   0.324E-01    0.371E-01
DAV:   7    -0.155982631213E+03    0.46679E-04   -0.49554E-04   692   0.307E-01    0.278E-01
DAV:   8    -0.155982612628E+03    0.18585E-04   -0.27777E-04   668   0.318E-01    0.209E-01
DAV:   9    -0.155982622314E+03   -0.96857E-05   -0.34988E-04   656   0.225E-01    0.156E-01
DAV:  10    -0.155982634649E+03   -0.12335E-04   -0.23164E-04   644   0.357E-01    0.118E-01
DAV:  11    -0.155982653375E+03   -0.18727E-04   -0.23012E-04   626   0.177E-01    0.884E-02
DAV:  12    -0.155982669444E+03   -0.16069E-04   -0.17494E-04   620   0.306E-01    0.667E-02
DAV:  13    -0.155982680044E+03   -0.10600E-04   -0.11061E-04   620   0.169E-01    0.498E-02
DAV:  14    -0.155982690365E+03   -0.10321E-04   -0.10132E-04   608   0.190E-01
   1 F= -.15598269E+03 E0= -.15598269E+03  d E =-.111915E-17
```

```
* Integrated atomic properties
# Integrable properties 1 to 4
# Id   cp   ncp   Name  Z   mult     Volume            Pop             Lap          electrons
  1    1    1      B    5   --   8.19361527E+00  2.58245407E+00  1.48195073E-03  5.80099458E-01
  2    2    2      O    8   --   9.69996946E+01  9.41805977E+00 -1.57407825E-01  7.44521790E+00
  3    3    3      O    8   --   9.07777810E+01  9.54896170E+00  1.41971247E-01  7.56442302E+00
  4    4    4      O    8   --   8.74037658E+01  9.49981031E+00 -1.20691878E-01  7.53537659E+00
  5    5    5      O    8   --   9.86182093E+01  9.51677154E+00 -2.70453309E-01  7.46981844E+00
  6    6    6      O    8   --   9.22189323E+01  9.43168302E+00 -6.38538062E-01  7.47073001E+00
  7    7    7      O    8   --   9.34616073E+01  9.46092263E+00 -8.57936323E-01  7.44807410E+00
  8    8    8      O    8   --   9.30206718E+01  9.44099317E+00  1.86525808E+00  7.46282670E+00
  9    9    9      O    8   --   9.54308722E+01  9.50267508E+00  9.42357561E-02  7.47073179E+00
  10   10   10     O    8   --   8.57305111E+01  9.54489483E+00  3.48128323E-01  7.57189767E+00
  11   11   11     O    8   --   9.81280102E+01  9.49563985E+00 -1.82878492E-01  7.46316499E+00
  12   12   12     O    8   --   9.96134075E+01  9.54404485E+00 -1.17162040E-01  7.55806985E+00
  13   13   13     O    8   --   1.09299936E+02  9.45698869E+00  3.53894493E-01  7.46481488E+00
  14   14   14     P    15  --   2.04794978E+01  1.10532025E+01  7.42035727E-01  1.27678089E+00
  15   15   15     P    15  --   2.00815004E+01  1.08487180E+01 -6.69387990E-01  1.28203843E+00
  16   16   16     P    15  --   2.06637962E+01  1.12414737E+01  1.94454908E+00  1.27415328E+00
  17   17   17     Zn   30  --   6.81121612E+01  2.90714203E+01 -2.97928527E+00  1.05635477E+01
  18   18   18     Zn   30  --   6.16071188E+01  2.71277015E+01  4.72389302E-01  1.05489671E+01
  19   19   19     Zn   30  --   6.33112150E+01  2.72965985E+01  2.97972255E-02  1.05492678E+01
------------------------------------------------------------------------------------------------
  Sum                            1.40315230E+03  2.33083014E+02 -2.18418686E-12  1.26000001E+02
```

The error bar is the root of the sum of the squares of the two changes in each element's mean. It covers the settings and the choice between these two functionals, and not the choice of how to divide space.

| Element | First run (e) | Lighter settings (e) | HSE06 (e) | ± |
| --- | --- | --- | --- | --- |
| Zn | +1.431 | +1.432 | +1.446 | 0.014 |
| B | +2.449 | +2.441 | +2.420 | 0.022 |
| P | +3.749 | +3.733 | +3.722 | 0.019 |
| O | -1.499 | -1.495 | -1.494 | 0.004 |

Hirshfeld's rule divides space otherwise. It shares the density at each point among the atoms in proportion to their free, neutral densities, and usually gives smaller charges. Here it was applied to the smooth valence density of the first run.

```
* Integrated atomic properties
# Integrable properties 1 to 4
# Id   cp   ncp   Name  Z   mult     Volume            Pop             Lap          electrons
  1    1    1      B    5   --   6.32195637E+01  4.74542500E+00  4.83031683E+00  2.76799268E+00
  2    2    2      O    8   --   6.19687837E+01  8.30001180E+00 -2.35446935E+00  6.27536215E+00
  3    3    3      O    8   --   5.56331160E+01  8.20810964E+00 -2.88915251E+00  6.20102440E+00
  4    4    4      O    8   --   5.28832217E+01  8.24553657E+00 -2.92437985E+00  6.17992041E+00
  5    5    5      O    8   --   5.78399544E+01  8.28818209E+00 -2.49495143E+00  6.26359134E+00
  6    6    6      O    8   --   5.61045658E+01  8.26547797E+00 -2.49453681E+00  6.26541671E+00
  7    7    7      O    8   --   5.64340329E+01  8.27120042E+00 -2.47458980E+00  6.25969525E+00
  8    8    8      O    8   --   5.69382187E+01  8.28865557E+00 -2.46963538E+00  6.26722324E+00
  9    9    9      O    8   --   5.80125352E+01  8.27580060E+00 -2.45996099E+00  6.26776466E+00
  10   10   10     O    8   --   5.28118463E+01  8.24322971E+00 -2.90902737E+00  6.20374693E+00
  11   11   11     O    8   --   6.10635550E+01  8.32198313E+00 -2.32514648E+00  6.28171011E+00
  12   12   12     O    8   --   6.06855586E+01  8.20065044E+00 -2.79652968E+00  6.20143639E+00
  13   13   13     O    8   --   6.64946901E+01  8.28398716E+00 -2.32675339E+00  6.28539266E+00
  14   14   14     P    15  --   1.03132329E+02  1.44866315E+01  6.18230134E+00  4.55990995E+00
  15   15   15     P    15  --   9.65869699E+01  1.43622285E+01  6.23841528E+00  4.59445860E+00
  16   16   16     P    15  --   1.05926707E+02  1.43873523E+01  6.21041585E+00  4.58053659E+00
  17   17   17     Zn   30  --   1.18918493E+02  2.86727303E+01  2.35926108E+00  1.14909636E+01
  18   18   18     Zn   30  --   1.09034523E+02  3.18735420E+01  2.52317047E+00  1.15313910E+01
  19   19   19     Zn   30  --   1.09463641E+02  2.92004700E+01  2.57525221E+00  1.15224632E+01
------------------------------------------------------------------------------------------------
  Sum                            1.40315230E+03  2.36921205E+02 -9.17421694E-11  1.26000000E+02
```

critic2 took 5.6 s, reading the grids included, with 16 threads (Intel(R) Xeon(R) Processor).

| Element | Valence | Mean N | Hirshfeld charge (e) | Bader charge (e) |
| --- | --- | --- | --- | --- |
| Zn | 12 | 11.515 | +0.485 | +1.431 |
| B | 3 | 2.768 | +0.232 | +2.449 |
| P | 5 | 4.578 | +0.422 | +3.749 |
| O | 6 | 6.246 | -0.246 | -1.499 |

The nominal charges are oxidation states that were assumed with the composition, and not calculated, so they need not be this structure's. Against them the mean Bader charges are Zn +1.43 for +2 (72%), B +2.45 for +3 (82%), P +3.75 for +5 (75%) and O -1.50 for -2 (75%).

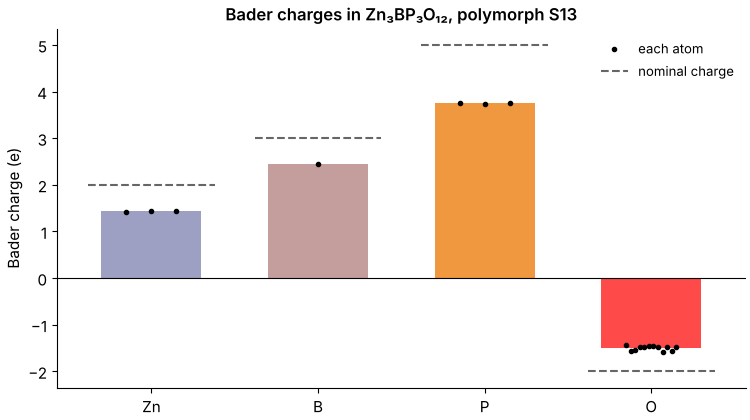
The Bader charge of each atom (dots) and each element's mean (bars), with the assumed nominal charges (dashed).

Neighbours are pairs with no third atom in the sphere that they span, and within 1.2 times either atom's nearest distance, with each distance scaled by the two covalent radii. A contact with under a fifth of the density of the densest one between the same elements is left out, as is one whose line dips twice. Along each pair's straight line the density of all electrons was interpolated, and its least value found. That lies close to the bond critical point of an unbent bond. It is low where closed shells touch, and higher where electrons are shared. Its place divides the distance into two radii.

| Pair | Distance (Å) | In the cell | Least density (e/Å³) | First radius (Å) | Second radius (Å) |
| --- | --- | --- | --- | --- | --- |
| P3–O10 | 1.491 | 1 | 1.665 | 0.61 | 0.88 |
| P1–O12 | 1.512 | 1 | 1.615 | 0.62 | 0.89 |
| P2–O8 | 1.513 | 1 | 1.596 | 0.62 | 0.89 |
| P1–O5 | 1.520 | 1 | 1.569 | 0.61 | 0.91 |
| P3–O4 | 1.525 | 1 | 1.546 | 0.61 | 0.91 |
| P2–O1 | 1.536 | 1 | 1.541 | 0.61 | 0.92 |
| P2–O7 | 1.541 | 1 | 1.501 | 0.62 | 0.92 |
| P1–O11 | 1.550 | 1 | 1.449 | 0.62 | 0.93 |
| P3–O6 | 1.555 | 1 | 1.461 | 0.62 | 0.93 |
| P2–O9 | 1.578 | 1 | 1.356 | 0.63 | 0.95 |
| P3–O2 | 1.589 | 1 | 1.332 | 0.64 | 0.95 |
| P1–O3 | 1.597 | 1 | 1.312 | 0.64 | 0.96 |
| B–O9 | 1.448 | 1 | 1.144 | 0.46 | 0.98 |
| B–O2 | 1.458 | 1 | 1.115 | 0.47 | 0.99 |
| B–O11 | 1.472 | 1 | 1.063 | 0.47 | 1.00 |
| B–O3 | 1.508 | 1 | 0.974 | 0.48 | 1.03 |
| Zn2–O10 | 1.917 | 1 | 0.647 | 0.94 | 0.98 |
| Zn1–O12 | 1.971 | 1 | 0.583 | 0.97 | 1.01 |
| Zn1–O7 | 1.982 | 1 | 0.564 | 0.97 | 1.01 |
| Zn1–O6 | 2.008 | 1 | 0.541 | 0.96 | 1.04 |
| Zn3–O4 | 2.022 | 1 | 0.508 | 0.99 | 1.03 |
| Zn3–O8 | 2.026 | 1 | 0.508 | 0.99 | 1.03 |
| Zn3–O6 | 2.046 | 1 | 0.482 | 1.00 | 1.04 |
| Zn2–O5 | 2.074 | 1 | 0.452 | 1.02 | 1.06 |
| Zn3–O1 | 2.086 | 1 | 0.452 | 1.00 | 1.08 |
| Zn2–O1 | 2.132 | 1 | 0.413 | 1.02 | 1.11 |
| Zn2–O4 | 2.144 | 1 | 0.382 | 1.05 | 1.09 |
| Zn3–O5 | 2.146 | 1 | 0.375 | 1.05 | 1.09 |
| Zn1–O3 | 2.147 | 1 | 0.384 | 1.03 | 1.12 |
| Zn2–O7 | 2.155 | 1 | 0.384 | 1.06 | 1.10 |
| Zn2–O8 | 2.265 | 1 | 0.288 | 1.11 | 1.16 |
| Zn1–O2 | 2.318 | 1 | 0.261 | 1.11 | 1.21 |

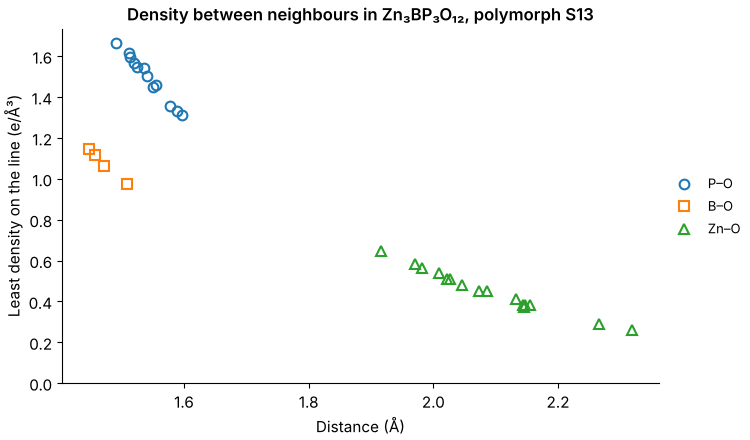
The least electron density on the straight line between each pair of neighbours, against their distance.

This is the density in e/Å³ along the densest contact of each pair of elements, against the share of the way from the first atom to the second.

| Share | P–O, 1.49 Å | B–O, 1.45 Å | Zn–O, 1.92 Å |
| --- | --- | --- | --- |
| 0.15 | 46.5 | 9.74 | 45.5 |
| 0.20 | 18.9 | 3.28 | 22.2 |
| 0.25 | 7.4 | 1.56 | 9.49 |
| 0.30 | 3.25 | 1.17 | 4.06 |
| 0.35 | 1.95 | 1.17 | 1.88 |
| 0.40 | 1.67 | 1.29 | 1.02 |
| 0.45 | 1.74 | 1.48 | 0.707 |
| 0.50 | 1.97 | 1.76 | 0.65 |
| 0.55 | 2.31 | 2.13 | 0.756 |
| 0.60 | 2.77 | 2.65 | 1.02 |
| 0.65 | 3.38 | 3.35 | 1.49 |
| 0.70 | 4.16 | 4.25 | 2.23 |
| 0.75 | 5.12 | 5.35 | 3.35 |
| 0.80 | 6.26 | 6.67 | 4.89 |
| 0.85 | 9.19 | 10.1 | 6.81 |

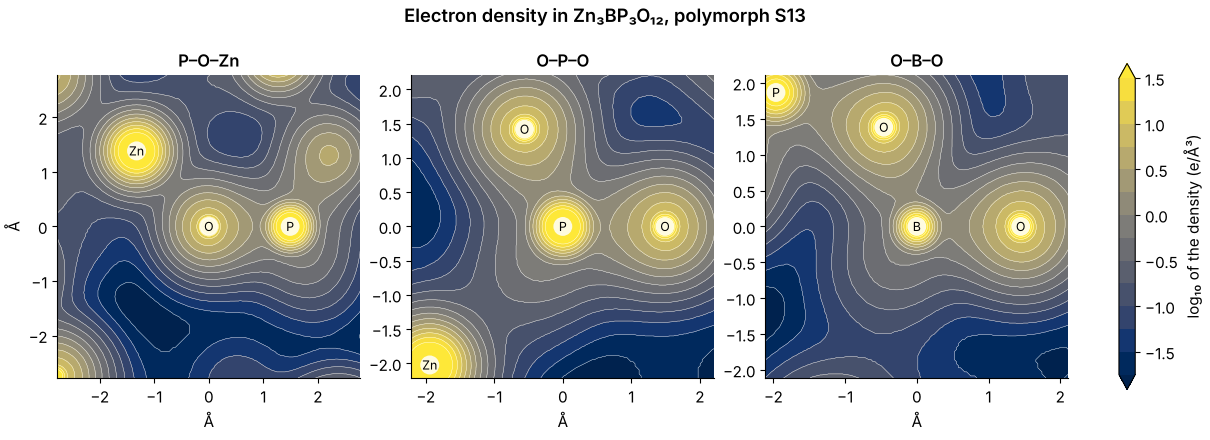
The density of all electrons in planes through P–O–Zn, O–P–O and O–B–O, with contours a quarter of a decade apart. Atoms within 0.35 Å of a plane are labelled.

The electron localisation function, ELF, is near 1 where electrons pair, 0.5 in a uniform gas, and near 0 between closed shells. It was found from the smooth valence orbitals on a grid of 28×40×48 points, so it is only qualitative near a nucleus, and means nothing inside the cores. These are its values along the same lines.

| Share | P–O | B–O | Zn–O |
| --- | --- | --- | --- |
| 0.25 | 0.29 | 0.40 | 0.03 |
| 0.30 | 0.50 | 0.63 | 0.07 |
| 0.35 | 0.66 | 0.78 | 0.13 |
| 0.40 | 0.76 | 0.85 | 0.16 |
| 0.45 | 0.81 | 0.88 | 0.16 |
| 0.50 | 0.83 | 0.89 | 0.21 |
| 0.55 | 0.84 | 0.89 | 0.42 |
| 0.60 | 0.83 | 0.88 | 0.68 |
| 0.65 | 0.81 | 0.85 | 0.82 |
| 0.70 | 0.75 | 0.80 | 0.85 |
| 0.75 | 0.65 | 0.71 | 0.83 |

| Pair | Mean ELF where the density is least |
| --- | --- |
| P–O | 0.80 |
| B–O | 0.67 |
| Zn–O | 0.14 |

Only the outer shell of B counts in this ELF, which raises it beside that element even where a bond is ionic. A high value there doesn't show covalent bonding.

Its maxima above 0.6 that lie over 0.45 Å from every nucleus mark bonding pairs, lone pairs, or the closed outer shell of an anion or a cation. One this close to a heavy atom can lie inside its core. In a void with almost no density the function is unreliable. Those over 0.5 Å beyond the nearest atom's covalent radius aren't listed. This is the highest beside each site.

| Nearest site | ELF | Fractional position | Distance (Å) | Next nearest | Its distance (Å) |
| --- | --- | --- | --- | --- | --- |
| O9 | 0.89 | 0.214 0.800 0.833 | 0.71 | B | 0.74 |
| O2 | 0.89 | 0.036 0.725 0.021 | 0.59 | B | 1.71 |
| O11 | 0.89 | 0.607 0.950 0.062 | 0.60 | B | 1.75 |
| B | 0.89 | 0.214 0.825 0.000 | 0.71 | O2 | 0.75 |
| O3 | 0.89 | 0.107 0.125 0.062 | 0.60 | B | 1.75 |
| O1 | 0.89 | 0.071 0.350 0.375 | 0.56 | P2 | 1.84 |
| O6 | 0.88 | 0.357 0.575 0.333 | 0.60 | P3 | 1.96 |
| O12 | 0.88 | 0.786 0.400 0.979 | 0.63 | P1 | 1.90 |
| O7 | 0.88 | 0.214 0.250 0.708 | 0.59 | P2 | 1.82 |
| O8 | 0.88 | 0.643 0.525 0.688 | 0.59 | P2 | 1.84 |
| O5 | 0.87 | 0.571 0.950 0.646 | 0.60 | P1 | 1.87 |
| O10 | 0.87 | 0.357 0.125 0.354 | 0.57 | P3 | 1.77 |
| O4 | 0.87 | 0.857 0.825 0.312 | 0.59 | P3 | 1.83 |

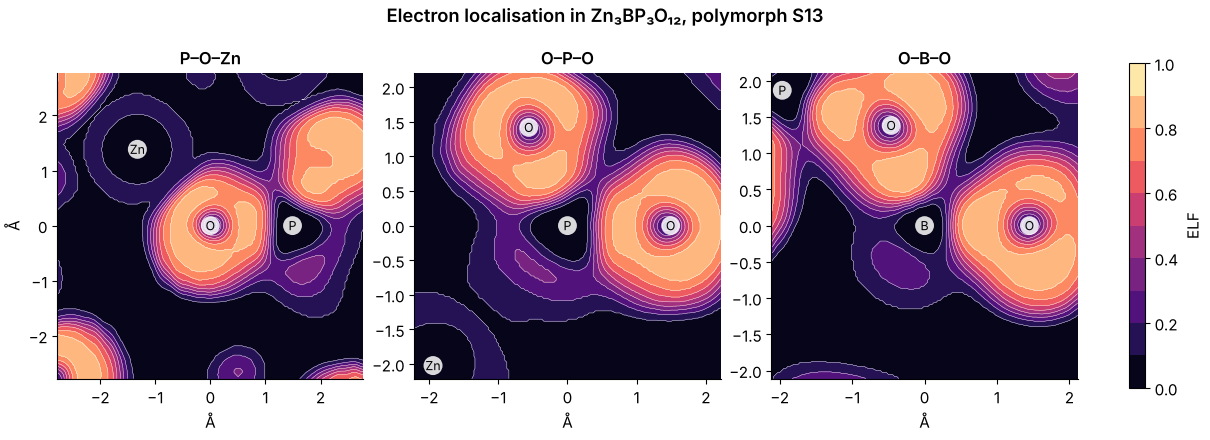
The electron localisation function of the valence electrons in planes through P–O–Zn, O–P–O and O–B–O. Atoms within 0.35 Å of a plane are labelled, and values inside their cores mean nothing. Any specks or ragged edges where the density is low are numerical noise.

VASP averages an electron's electrostatic energy in the smooth density over a small sphere round each nucleus. Between atoms of one element, a lower energy tends to bind the core electrons more tightly. It isn't a core level, which also feels exchange and correlation, and the true shape of the atom's own shells inside its sphere. So calculated core levels can split by more or less. These are VASP's values in eV, with the atoms in order of atomic number.

```
 average (electrostatic) potential at core
       1 -30.6314       2-119.6242       3-120.6016       4-121.1457       5-119.8323
       6-119.9322       7-120.0674       8-119.9665       9-119.7165      10-120.5751
      11-119.3011      12-120.5801      13-119.7727      14-135.6765      15-135.2563
      16-135.1959      17 -68.6717      18 -68.0239      19 -68.1935
```

| Site | Energy at the core (eV) | Below the element's mean (eV) | Madelung potential of the Bader charges (V) | Of the nominal charges (V) |
| --- | --- | --- | --- | --- |
| Zn1 | -68.672 | +0.38 | -16.90 | -23.37 |
| Zn2 | -68.024 | -0.27 | -17.82 | -24.73 |
| Zn3 | -68.194 | -0.10 | -18.28 | -25.23 |
| B | -30.631 | 0.00 | -33.88 | -42.01 |
| P1 | -135.677 | +0.30 | -43.41 | -57.70 |
| P2 | -135.256 | -0.12 | -43.42 | -58.16 |
| P3 | -135.196 | -0.18 | -44.18 | -59.14 |
| O1 | -119.624 | -0.47 | +20.36 | +27.81 |
| O2 | -120.602 | +0.51 | +25.96 | +33.18 |
| O3 | -121.146 | +1.05 | +25.63 | +33.20 |
| O4 | -119.832 | -0.26 | +21.47 | +28.98 |
| O5 | -119.932 | -0.16 | +22.38 | +30.32 |
| O6 | -120.067 | -0.03 | +20.98 | +28.69 |
| O7 | -119.966 | -0.13 | +22.38 | +30.47 |
| O8 | -119.716 | -0.38 | +21.88 | +29.55 |
| O9 | -120.575 | +0.48 | +26.90 | +34.31 |
| O10 | -119.301 | -0.79 | +21.48 | +28.90 |
| O11 | -120.580 | +0.49 | +26.32 | +33.65 |
| O12 | -119.773 | -0.32 | +21.17 | +28.85 |

The Madelung potentials are Ewald sums over point charges at the other nuclei. A higher one binds electrons more tightly, but it leaves out the atom's own charge and the shapes of its neighbours, so it need not follow small shifts. Their energy, E = ½ Σ qV, is -28.06 eV per atom with the Bader charges and -49.57 with the nominal ones.

## Thermal expansion and heat capacity of polymorph S13

The phonons here are calculated in the learned interatomic potential that was used for the structure search.

A harmonic crystal doesn't expand. A real one does because its frequencies change with strain, so that straining it can lower the phonons' free energy at the cost of some elastic energy. Two routes are taken. The first expands to first order about the static structure, which gives every direction. The second finds the least of the free energy over several volumes, which also gives the bulk modulus against temperature, but it keeps the static shape of the cell at each volume. Neither includes the change of frequency that the phonons' own amplitudes bring.

### Polymorph S13

The structure (P1, 19 atoms) was taken from DFT and relaxed again in the learned potential, since phonons need a structure at rest in the forces that are used. Its volume went from 10.944 to 11.005 Å³ per atom, a change of 0.6%, and the furthest that an atom moved within the cell was 0.034 Å. The conventional cell is then a = 4.642, b = 6.462 and c = 7.619 Å, with α = 112.3°, β = 96.8° and γ = 92.5°.

The force constants come from moving each of the 19 atoms of the primitive cell by ±0.02 Å along three axes, in a supercell of 3230 atoms. On a mesh of 12×10×8 wave vectors, which avoids Γ, the frequencies reach 38.40 THz and average 15.79 THz. The lowest is 0.32 THz, so none is imaginary.

The mesh's modes are spread as follows, per atom of the crystal. Each mode is divided among the elements by their shares of its kinetic energy.

| Frequency (THz) | All | B | O | P | Zn |
| --- | --- | --- | --- | --- | --- |
| 0.00 to 1.28 | 0.0078 | 0.0002 | 0.0030 | 0.0014 | 0.0032 |
| 1.28 to 2.56 | 0.1109 | 0.0015 | 0.0333 | 0.0136 | 0.0624 |
| 2.56 to 3.84 | 0.2136 | 0.0017 | 0.0520 | 0.0187 | 0.1412 |
| 3.84 to 5.12 | 0.1887 | 0.0017 | 0.0811 | 0.0224 | 0.0835 |
| 5.12 to 6.40 | 0.2053 | 0.0026 | 0.1136 | 0.0234 | 0.0656 |
| 6.40 to 7.68 | 0.1981 | 0.0017 | 0.1352 | 0.0216 | 0.0396 |
| 7.68 to 8.96 | 0.1873 | 0.0013 | 0.1294 | 0.0262 | 0.0305 |
| 8.96 to 10.24 | 0.1287 | 0.0014 | 0.0878 | 0.0172 | 0.0224 |
| 10.24 to 11.52 | 0.0857 | 0.0018 | 0.0686 | 0.0092 | 0.0061 |
| 11.52 to 12.80 | 0.0883 | 0.0023 | 0.0723 | 0.0076 | 0.0061 |
| 12.80 to 14.08 | 0.1387 | 0.0025 | 0.1221 | 0.0100 | 0.0041 |
| 14.08 to 15.36 | 0.1042 | 0.0021 | 0.0908 | 0.0095 | 0.0017 |
| 15.36 to 16.64 | 0.1567 | 0.0043 | 0.1258 | 0.0250 | 0.0016 |
| 16.64 to 17.92 | 0.1515 | 0.0031 | 0.1160 | 0.0306 | 0.0019 |
| 17.92 to 19.20 | 0.0981 | 0.0048 | 0.0716 | 0.0205 | 0.0013 |
| 19.20 to 20.48 | 0.0968 | 0.0046 | 0.0746 | 0.0167 | 0.0010 |
| 20.48 to 21.76 | 0.0501 | 0.0012 | 0.0364 | 0.0122 | 0.0003 |
| 25.60 to 26.88 | 0.0526 | 0.0258 | 0.0227 | 0.0041 | 0.0001 |
| 26.88 to 28.16 | 0.1053 | 0.0289 | 0.0672 | 0.0089 | 0.0002 |
| 28.16 to 29.44 | 0.0973 | 0.0121 | 0.0606 | 0.0245 | 0.0001 |
| 29.44 to 30.72 | 0.0606 | 0.0034 | 0.0418 | 0.0154 | 0.0001 |
| 30.72 to 32.00 | 0.1043 | 0.0097 | 0.0678 | 0.0266 | 0.0001 |
| 32.00 to 33.28 | 0.1174 | 0.0257 | 0.0697 | 0.0219 | 0.0002 |
| 33.28 to 34.56 | 0.0786 | 0.0076 | 0.0478 | 0.0231 | 0.0001 |
| 34.56 to 35.84 | 0.1033 | 0.0038 | 0.0626 | 0.0368 | 0.0001 |
| 35.84 to 37.12 | 0.0239 | 0.0009 | 0.0139 | 0.0091 | 0.0000 |
| 37.12 to 38.40 | 0.0462 | 0.0013 | 0.0270 | 0.0177 | 0.0001 |

#### Heat capacity and entropy

With x = hν/kT, a mode adds k·x²eˣ/(eˣ − 1)² to the heat capacity, k[x/(eˣ − 1) − ln(1 − e⁻ˣ)] to the entropy, and hν/2 + kT ln(1 − e⁻ˣ) to the free energy. These are averaged over the mesh, and given per atom. The mean square frequency is 364.52 THz², which corresponds to a Debye temperature of (h/k)·√(5⟨ν²⟩/3) = 1183 K.

| T (K) | Free energy (meV) | Energy (meV) | Entropy (k) | Cv (k) | Cv (J/(g K)) |
| --- | --- | --- | --- | --- | --- |
| 0 | 97.95 | 97.95 | 0.0000 | 0.0000 | 0.0000 |
| 30 | 97.93 | 98.02 | 0.0352 | 0.1009 | 0.0324 |
| 40 | 97.88 | 98.15 | 0.0758 | 0.1878 | 0.0603 |
| 50 | 97.80 | 98.35 | 0.1278 | 0.2826 | 0.0908 |
| 75 | 97.36 | 99.22 | 0.2880 | 0.5219 | 0.1676 |
| 100 | 96.54 | 100.58 | 0.4689 | 0.7417 | 0.2382 |
| 125 | 95.33 | 102.40 | 0.6559 | 0.9382 | 0.3013 |
| 150 | 93.72 | 104.61 | 0.8428 | 1.1141 | 0.3578 |
| 200 | 89.30 | 110.08 | 1.2059 | 1.4148 | 0.4544 |
| 250 | 83.35 | 116.73 | 1.5491 | 1.6622 | 0.5339 |
| 300 | 75.98 | 124.34 | 1.8709 | 1.8679 | 0.5999 |
| 350 | 67.26 | 132.77 | 2.1721 | 2.0389 | 0.6549 |
| 400 | 57.29 | 141.87 | 2.4539 | 2.1805 | 0.7003 |
| 450 | 46.14 | 151.53 | 2.7177 | 2.2974 | 0.7379 |
| 500 | 33.89 | 161.64 | 2.9649 | 2.3938 | 0.7688 |
| 600 | 6.36 | 182.94 | 3.4150 | 2.5400 | 0.8158 |
| 700 | −24.82 | 205.29 | 3.8147 | 2.6419 | 0.8485 |
| 800 | −59.26 | 228.39 | 4.1725 | 2.7149 | 0.8720 |
| 900 | −96.63 | 252.02 | 4.4955 | 2.7684 | 0.8891 |
| 1000 | −136.66 | 276.06 | 4.7894 | 2.8085 | 0.9020 |

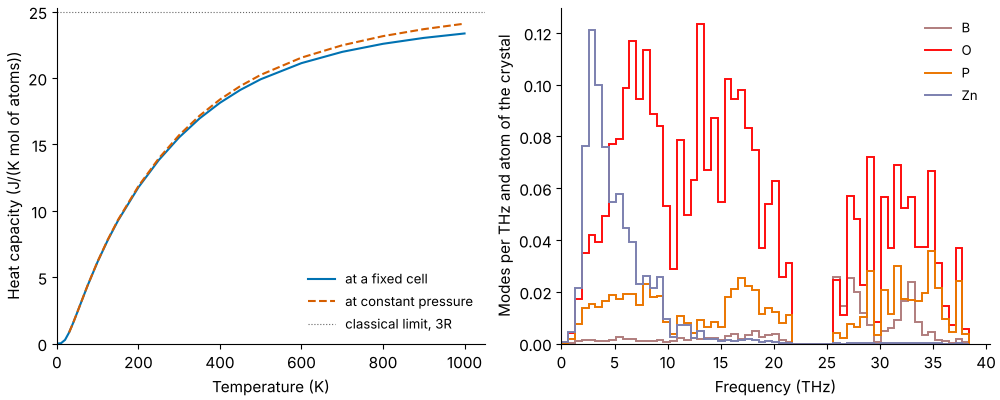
The lattice's heat capacity in S13 (left), and the density of the phonons from which it comes, divided among the elements by their shares of each mode's kinetic energy (right).

#### Stiffness

The cell was strained by ±0.6% in each of the six Voigt directions, with shears as engineering strains, and its atoms were relaxed each time. x, y and z are the Cartesian axes in which the conventional cell's unit vectors are a = (1.000, 0.000, 0.000), b = (−0.043, 0.999, 0.000), c = (−0.118, −0.385, 0.916). Stresses are in GPa, and positive in tension.

| Strain | xx | yy | zz | yz | xz | xy | Energy (meV/atom) | Largest shift (Å) |
| --- | --- | --- | --- | --- | --- | --- | --- | --- |
| +xx | 1.102 | 0.344 | 0.285 | 0.026 | −0.076 | 0.067 | 0.228 | 0.015 |
| −xx | −1.125 | −0.368 | −0.304 | −0.029 | 0.074 | −0.058 | 0.231 | 0.015 |
| +yy | 0.343 | 0.716 | 0.351 | 0.027 | −0.030 | 0.138 | 0.149 | 0.014 |
| −yy | −0.370 | −0.754 | −0.370 | −0.025 | 0.038 | −0.125 | 0.154 | 0.014 |
| +zz | 0.288 | 0.355 | 0.689 | −0.031 | −0.100 | 0.032 | 0.142 | 0.018 |
| −zz | −0.301 | −0.366 | −0.704 | 0.033 | 0.102 | −0.031 | 0.145 | 0.018 |
| +yz | 0.027 | 0.025 | −0.034 | 0.269 | −0.016 | −0.016 | 0.056 | 0.011 |
| −yz | −0.028 | −0.026 | 0.030 | −0.272 | 0.015 | 0.017 | 0.056 | 0.011 |
| +xz | −0.077 | −0.035 | −0.102 | −0.016 | 0.265 | −0.038 | 0.055 | 0.006 |
| −xz | 0.074 | 0.034 | 0.100 | 0.015 | −0.264 | 0.038 | 0.054 | 0.006 |
| +xy | 0.055 | 0.122 | 0.027 | −0.015 | −0.037 | 0.272 | 0.056 | 0.009 |
| −xy | −0.070 | −0.140 | −0.036 | 0.017 | 0.039 | −0.265 | 0.055 | 0.010 |

Each column of the stiffness is the difference between two such stresses over 0.012. So C₁₁ = (1.102 − (−1.125))/0.012 = 185.6 GPa. Making the matrix symmetric and giving it the relaxed structure's symmetry changes no entry by more than 0.1 GPa.

| C (GPa) | xx | yy | zz | yz | xz | xy |
| --- | --- | --- | --- | --- | --- | --- |
| xx | 185.6 | 59.4 | 49.1 | 4.5 | −12.6 | 10.4 |
| yy | 59.4 | 122.5 | 60.1 | 4.3 | −5.7 | 21.9 |
| zz | 49.1 | 60.1 | 116.0 | −5.3 | −16.8 | 5.2 |
| yz | 4.5 | 4.3 | −5.3 | 45.1 | −2.6 | −2.7 |
| xz | −12.6 | −5.7 | −16.8 | −2.6 | 44.1 | −6.4 |
| xy | 10.4 | 21.9 | 5.2 | −2.7 | −6.4 | 44.7 |

Its least eigenvalue is 28.5 GPa, so it resists every strain. Its inverse is the compliance S, and one over the sum of S's upper left nine entries is the static bulk modulus under even pressure, 76.2 GPa.

#### Grüneisen parameters

The force constants were calculated again in each of the twelve strained cells. A mode with eigenvector e and angular frequency ω then has γᵢ = −⟨e|∂D/∂εᵢ|e⟩/(2ω²) = −∂ln ω/∂εᵢ, where D is the dynamical matrix, and its volume parameter is the mean of γ along x, y and z. The optical modes at Γ are these. Modes within 0.005 THz share their mean. No separate long-range electric term is added to the phonons, so the splitting of longitudinal from transverse optical modes is missing at Γ and rough near it.

| Mode | THz | Mostly | γ xx | γ yy | γ zz | γ volume |
| --- | --- | --- | --- | --- | --- | --- |
| 4 | 2.76 | Zn 76% | 4.71 | 4.96 | 3.82 | 4.50 |
| 5 | 2.92 | Zn 58% | 0.60 | 0.25 | −0.58 | 0.09 |
| 6 | 3.22 | Zn 75% | 1.17 | 1.26 | 1.18 | 1.20 |
| 7 | 3.81 | Zn 75% | 1.43 | 2.94 | 1.36 | 1.91 |
| 8 | 4.37 | Zn 66% | 1.41 | 1.32 | 1.26 | 1.33 |
| 9 | 4.62 | Zn 45% | 0.61 | 1.54 | 0.89 | 1.01 |
| 10 | 4.71 | O 70% | 1.40 | 1.38 | 0.59 | 1.13 |
| 11 | 5.48 | O 50% | 0.86 | 0.90 | 1.05 | 0.94 |
| 12 | 5.67 | Zn 60% | 0.56 | 1.54 | 0.33 | 0.81 |
| 13 | 5.95 | Zn 49% | 0.90 | 1.22 | 0.69 | 0.94 |
| 14 | 5.99 | O 73% | 1.12 | 2.00 | 0.48 | 1.20 |
| 15 | 6.43 | O 57% | 0.71 | 1.62 | 1.08 | 1.14 |
| 16 | 6.95 | O 69% | 1.32 | 1.20 | 1.24 | 1.26 |
| 17 | 7.24 | O 74% | 1.10 | 0.78 | 1.61 | 1.16 |
| 18 | 7.52 | O 77% | 1.51 | 1.07 | 1.54 | 1.38 |
| 19 | 7.94 | O 73% | 0.41 | 1.01 | 0.52 | 0.65 |
| 20 | 8.22 | O 67% | 0.40 | 0.92 | 0.49 | 0.60 |
| 21 | 8.61 | O 74% | 1.71 | 1.74 | 1.52 | 1.66 |
| 22 | 9.20 | O 55% | 0.68 | 1.31 | 0.93 | 0.97 |
| 23 | 9.73 | O 76% | 1.28 | 1.48 | 0.97 | 1.24 |
| 24 | 9.86 | O 78% | 0.75 | 1.02 | 1.06 | 0.94 |
| 25 | 11.19 | O 84% | 0.35 | 1.30 | 0.10 | 0.58 |
| 26 | 11.71 | O 74% | 0.85 | 0.95 | 0.67 | 0.82 |
| 27 | 12.59 | O 92% | 0.56 | 0.28 | 0.04 | 0.29 |
| 28 | 12.77 | O 88% | 0.69 | 0.44 | 0.52 | 0.55 |
| 29 | 13.33 | O 92% | 0.32 | 0.26 | 0.40 | 0.33 |
| 30 | 14.20 | O 91% | 0.51 | 0.48 | 0.60 | 0.53 |
| 31 | 14.55 | O 90% | 0.54 | 0.60 | 0.57 | 0.57 |
| 32 | 15.15 | O 86% | 0.59 | 0.48 | 0.53 | 0.53 |
| 33 | 15.64 | O 76% | 0.09 | 0.34 | 0.37 | 0.27 |
| 34 | 16.46 | O 84% | 0.36 | 0.42 | 0.30 | 0.36 |
| 35 | 16.57 | O 75% | 0.29 | 0.33 | 0.01 | 0.21 |
| 36 | 17.01 | O 75% | 0.40 | 0.37 | 0.49 | 0.42 |
| 37 | 17.56 | O 78% | 0.34 | 0.04 | 0.34 | 0.24 |
| 38 | 18.19 | O 65% | 0.50 | 0.05 | 0.19 | 0.25 |
| 39 | 18.58 | O 76% | 0.38 | 0.34 | 0.35 | 0.36 |
| 40 | 19.10 | O 63% | 0.35 | 0.19 | 0.18 | 0.24 |
| 41 | 20.27 | O 83% | 0.81 | 0.41 | 0.36 | 0.53 |
| 42 | 20.57 | O 74% | 0.67 | 0.53 | 0.43 | 0.54 |
| 43 | 26.59 | B 56% | 1.35 | 0.60 | 0.08 | 0.68 |
| 44 | 27.22 | O 61% | 0.58 | 0.17 | 0.69 | 0.48 |
| 45 | 27.46 | O 70% | 0.91 | 0.25 | 0.15 | 0.44 |
| 46 | 28.20 | O 40% | 1.10 | 0.25 | 0.23 | 0.53 |
| 47 | 28.88 | O 68% | 0.29 | 0.15 | 0.46 | 0.30 |
| 48 | 30.15 | O 75% | 0.38 | 0.31 | 0.13 | 0.27 |
| 49 | 31.13 | O 69% | 0.43 | 0.22 | 0.40 | 0.35 |
| 50 | 31.74 | O 78% | 0.42 | 0.35 | 0.29 | 0.35 |
| 51 | 32.10 | O 58% | 0.52 | 0.39 | 0.18 | 0.36 |
| 52 | 32.44 | O 63% | 0.65 | 0.26 | 0.38 | 0.43 |
| 53 | 32.86 | O 56% | 0.08 | 0.29 | 0.43 | 0.27 |
| 54 | 33.86 | O 58% | 0.34 | −0.04 | 0.12 | 0.14 |
| 55 | 34.66 | O 66% | 0.28 | 0.11 | 0.10 | 0.16 |
| 56 | 35.11 | O 55% | 0.25 | 0.25 | 0.33 | 0.28 |
| 57 | 36.67 | O 62% | 0.24 | 0.31 | 0.35 | 0.30 |

Over the whole mesh, with the branches numbered by frequency at each wave vector:

| Branch | Range (THz) | Mean γ | Its standard deviation | Heat capacity at 300 K (k) | Mostly |
| --- | --- | --- | --- | --- | --- |
| 1 | 0.32 to 2.37 | 2.32 | 1.30 | 0.993 | Zn 54% |
| 2 | 0.50 to 2.64 | 2.08 | 1.43 | 0.990 | Zn 58% |
| 3 | 0.76 to 2.99 | 1.62 | 0.86 | 0.986 | Zn 64% |
| 4 | 2.51 to 3.33 | 1.31 | 0.81 | 0.982 | Zn 68% |
| 5 | 2.85 to 3.56 | 1.16 | 0.59 | 0.978 | Zn 68% |
| 6 | 3.06 to 4.05 | 1.03 | 0.44 | 0.973 | Zn 62% |
| 7 | 3.31 to 4.39 | 1.35 | 0.45 | 0.968 | Zn 56% |
| 8 | 3.84 to 4.65 | 1.25 | 0.36 | 0.962 | Zn 53% |
| 9 | 4.34 to 4.93 | 1.24 | 0.32 | 0.955 | O 49% |
| 10 | 4.59 to 5.24 | 0.99 | 0.32 | 0.949 | O 53% |
| 11 | 5.10 to 5.68 | 0.95 | 0.26 | 0.941 | O 48% |
| 12 | 5.42 to 6.06 | 0.83 | 0.18 | 0.934 | O 53% |
| 13 | 5.70 to 6.28 | 0.87 | 0.20 | 0.927 | O 57% |
| 14 | 6.05 to 6.64 | 1.01 | 0.24 | 0.919 | O 66% |
| 15 | 6.35 to 6.89 | 1.04 | 0.24 | 0.912 | O 64% |
| 16 | 6.65 to 7.11 | 1.06 | 0.21 | 0.905 | O 67% |
| 17 | 7.00 to 7.61 | 1.15 | 0.22 | 0.894 | O 72% |
| 18 | 7.39 to 7.96 | 1.07 | 0.14 | 0.884 | O 68% |
| 19 | 7.80 to 8.32 | 1.08 | 0.17 | 0.872 | O 71% |
| 20 | 8.09 to 8.63 | 1.04 | 0.23 | 0.865 | O 69% |
| 21 | 8.37 to 8.93 | 1.07 | 0.18 | 0.854 | O 70% |
| 22 | 8.74 to 9.35 | 0.98 | 0.13 | 0.841 | O 64% |
| 23 | 9.23 to 9.86 | 0.98 | 0.16 | 0.827 | O 67% |
| 24 | 9.81 to 10.77 | 0.84 | 0.12 | 0.803 | O 78% |
| 25 | 10.94 to 11.38 | 0.62 | 0.15 | 0.771 | O 81% |
| 26 | 11.40 to 12.00 | 0.80 | 0.14 | 0.754 | O 75% |
| 27 | 12.54 to 12.93 | 0.41 | 0.13 | 0.717 | O 88% |
| 28 | 12.80 to 13.22 | 0.58 | 0.13 | 0.705 | O 88% |
| 29 | 13.21 to 13.77 | 0.41 | 0.14 | 0.690 | O 89% |
| 30 | 13.56 to 14.34 | 0.50 | 0.06 | 0.667 | O 87% |
| 31 | 14.40 to 14.86 | 0.52 | 0.07 | 0.644 | O 88% |
| 32 | 15.16 to 15.52 | 0.55 | 0.06 | 0.619 | O 85% |
| 33 | 15.51 to 15.97 | 0.36 | 0.09 | 0.604 | O 81% |
| 34 | 16.02 to 16.51 | 0.30 | 0.07 | 0.585 | O 79% |
| 35 | 16.31 to 16.87 | 0.27 | 0.05 | 0.572 | O 79% |
| 36 | 16.76 to 17.23 | 0.34 | 0.05 | 0.559 | O 77% |
| 37 | 17.34 to 17.98 | 0.28 | 0.04 | 0.539 | O 75% |
| 38 | 17.59 to 18.55 | 0.33 | 0.03 | 0.520 | O 75% |
| 39 | 17.99 to 19.00 | 0.31 | 0.03 | 0.506 | O 73% |
| 40 | 18.91 to 20.03 | 0.33 | 0.04 | 0.474 | O 73% |
| 41 | 19.78 to 20.42 | 0.45 | 0.04 | 0.453 | O 80% |
| 42 | 20.35 to 21.75 | 0.52 | 0.03 | 0.418 | O 73% |
| 43 | 25.62 to 26.87 | 0.54 | 0.05 | 0.276 | B 49% |
| 44 | 27.22 to 27.45 | 0.41 | 0.08 | 0.247 | O 63% |
| 45 | 27.45 to 28.13 | 0.55 | 0.09 | 0.240 | O 65% |
| 46 | 28.22 to 29.00 | 0.37 | 0.11 | 0.219 | O 58% |
| 47 | 28.85 to 29.83 | 0.38 | 0.05 | 0.207 | O 68% |
| 48 | 30.15 to 30.69 | 0.30 | 0.04 | 0.187 | O 69% |
| 49 | 31.02 to 31.57 | 0.37 | 0.05 | 0.170 | O 68% |
| 50 | 31.52 to 32.05 | 0.37 | 0.03 | 0.161 | O 62% |
| 51 | 31.98 to 32.69 | 0.37 | 0.04 | 0.153 | O 61% |
| 52 | 32.46 to 33.20 | 0.34 | 0.06 | 0.145 | O 58% |
| 53 | 32.88 to 34.09 | 0.35 | 0.08 | 0.137 | O 60% |
| 54 | 33.90 to 34.72 | 0.17 | 0.03 | 0.124 | O 63% |
| 55 | 34.47 to 35.15 | 0.20 | 0.03 | 0.119 | O 61% |
| 56 | 35.11 to 36.71 | 0.22 | 0.03 | 0.108 | O 58% |
| 57 | 36.70 to 38.40 | 0.30 | 0.02 | 0.090 | O 59% |

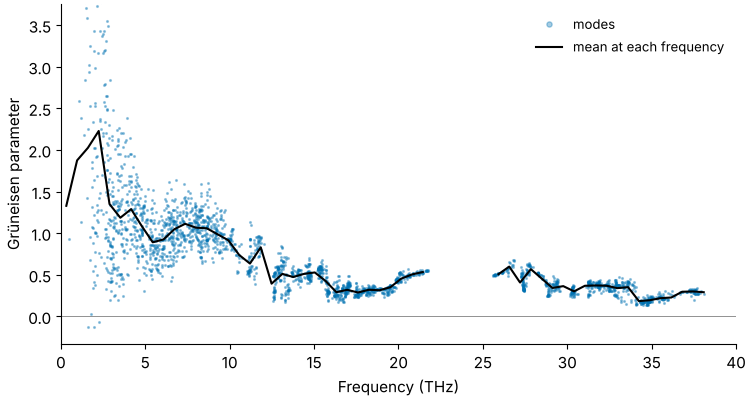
The volume Grüneisen parameters of 2,500 modes of S13 picked at random from the mesh, of which 18 lie outside the plot. A positive one softens as the crystal swells. Modes with a negative one hold 0.2% of the heat capacity at 300 K.

#### Expansion to first order

Warming at a fixed cell builds up a thermal pressure, positive in compression, whose slope with temperature is Σ c·γᵢ/V over the modes, where c is a mode's heat capacity. Letting the cell yield turns that into α = S·Σ c·γ/V. At 300 K, Cv = 1.8679 k per atom and V = 11.005 Å³ per atom, so Cv/V = 2.3434 MPa/K.

| Direction | γ, weighted by heat capacity | Thermal pressure's slope (MPa/K) | α (10⁻⁶/K) |
| --- | --- | --- | --- |
| xx | 0.807 | 1.890 | 3.30 |
| yy | 1.153 | 2.703 | 23.03 |
| zz | 0.762 | 1.786 | 3.09 |
| yz | 0.058 | 0.137 | −0.49 |
| xz | −0.031 | −0.072 | 0.16 |
| xy | −0.196 | −0.459 | −22.69 |

The first three add up to a volume coefficient of 29.4×10⁻⁶/K, and the shears are engineering strains. The tensor's principal values are −1.9, 3.1, 28.2×10⁻⁶/K. Zero-point motion alone swells the static cell by 0.82% in volume. The heat capacity at constant pressure adds T·V·α·C·α, which is 0.0202 k per atom at 300 K.

| T (K) | γ = αBV/Cv | α along a (10⁻⁶/K) | along b | along c | α volume | Volume over the static one (%) | Cp (J/(K mol of atoms)) |
| --- | --- | --- | --- | --- | --- | --- | --- |
| 30 | 2.128 | 0.02 | 4.52 | −0.12 | 3.54 | 0.823 | 0.840 |
| 40 | 1.922 | 0.09 | 7.25 | −0.06 | 5.94 | 0.828 | 1.563 |
| 50 | 1.771 | 0.20 | 9.63 | 0.10 | 8.24 | 0.835 | 2.354 |
| 75 | 1.538 | 0.57 | 14.13 | 0.80 | 13.22 | 0.862 | 4.352 |
| 100 | 1.397 | 0.95 | 17.11 | 1.61 | 17.07 | 0.900 | 6.192 |
| 125 | 1.295 | 1.31 | 19.13 | 2.34 | 20.01 | 0.946 | 7.841 |
| 150 | 1.215 | 1.65 | 20.55 | 2.97 | 22.29 | 0.999 | 9.319 |
| 200 | 1.097 | 2.26 | 22.32 | 3.93 | 25.56 | 1.120 | 11.855 |
| 250 | 1.015 | 2.81 | 23.34 | 4.64 | 27.79 | 1.253 | 13.949 |
| 300 | 0.956 | 3.30 | 23.97 | 5.17 | 29.42 | 1.397 | 15.698 |
| 350 | 0.913 | 3.71 | 24.39 | 5.59 | 30.65 | 1.547 | 17.160 |
| 400 | 0.880 | 4.05 | 24.68 | 5.91 | 31.60 | 1.703 | 18.378 |
| 450 | 0.855 | 4.34 | 24.90 | 6.17 | 32.35 | 1.863 | 19.391 |
| 500 | 0.836 | 4.57 | 25.06 | 6.38 | 32.95 | 2.026 | 20.235 |
| 600 | 0.809 | 4.93 | 25.28 | 6.69 | 33.83 | 2.360 | 21.532 |
| 700 | 0.791 | 5.18 | 25.42 | 6.90 | 34.42 | 2.702 | 22.462 |
| 800 | 0.779 | 5.36 | 25.52 | 7.05 | 34.84 | 3.048 | 23.151 |
| 900 | 0.771 | 5.48 | 25.58 | 7.16 | 35.14 | 3.398 | 23.676 |
| 1000 | 0.764 | 5.58 | 25.63 | 7.24 | 35.36 | 3.750 | 24.091 |

Under 30 K the mesh is too coarse for the few modes that count.

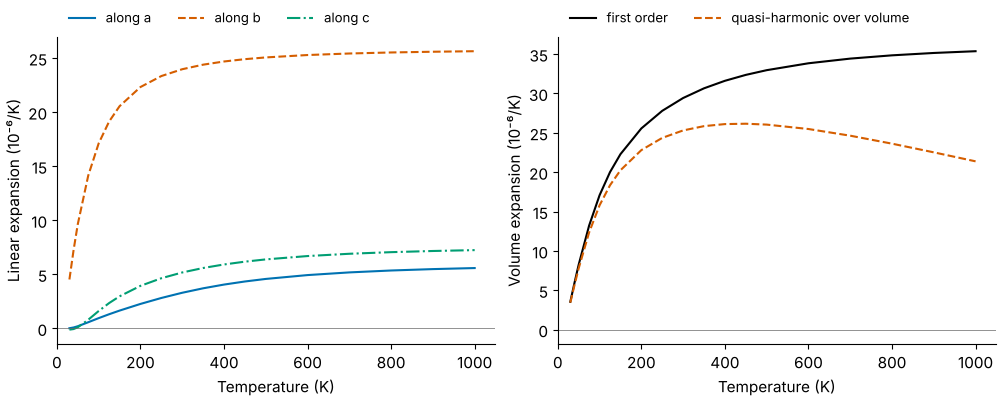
The coefficients of thermal expansion of S13, along the conventional cell's axes to first order (left) and of its volume (right). The quasi-harmonic curve ends where its least free energy leaves the volumes in the fit, or at 1,000 K.

#### The quasi-harmonic approximation over volume

At each of these volumes the cell's shape and the atoms were relaxed in the static potential, and the phonons were calculated again. Energies are in meV per atom, the static one being measured from the static minimum.

| Change (%) | Volume (Å³/atom) | Static energy | Static pressure (GPa) | Lowest mode (THz) | Mean (THz) | Phonons' free energy at 0 K | 300 K | 600 K | 900 K | In the fit |
| --- | --- | --- | --- | --- | --- | --- | --- | --- | --- | --- |
| −3.5 | 10.620 | 3.48 | 2.999 | 0.36 | 16.045 | 99.54 | 78.50 | 10.55 | −90.63 | no |
| −2.0 | 10.785 | 1.10 | 1.636 | 0.34 | 15.933 | 98.84 | 77.42 | 8.77 | −93.18 | yes |
| −1.0 | 10.895 | 0.27 | 0.791 | 0.34 | 15.860 | 98.39 | 76.70 | 7.58 | −94.88 | yes |
| 0.0 | 11.005 | 0.00 | 0.000 | 0.33 | 15.790 | 97.95 | 75.98 | 6.36 | −96.63 | yes |
| 1.0 | 11.115 | 0.25 | −0.727 | 0.30 | 15.722 | 97.53 | 75.24 | 5.10 | −98.46 | yes |
| 2.0 | 11.225 | 0.98 | −1.361 | 0.28 | 15.663 | 97.16 | 74.54 | 3.88 | −100.22 | yes |
| 3.5 | 11.390 | 2.73 | −1.966 | 0.24 | 15.609 | 96.83 | 73.86 | 2.69 | −101.96 | yes |
| 5.0 | 11.555 | 4.99 | −2.428 | 0.28 | 15.570 | 96.59 | 73.52 | 2.13 | −102.77 | yes |
| 7.0 | 11.776 | 8.86 | −3.198 | 0.13 | 15.493 | 96.11 | 72.64 | 0.60 | −104.98 | no |
| 9.5 | 12.051 | 15.03 | −3.908 | 0.13i | 15.408 | 95.58 | 71.33 | −1.82 | −108.55 | no |

Modes that are imaginary or under 0.1 THz are left out of the sums, and take their entropy with them. So the fit uses the longest run of volumes round the static one in which a real lowest mode keeps a third of its frequency, the share that is left out changes by under 0.05%, the cell relaxed, and the results lie on smooth curves.

The static energy is fitted by a third-order Birch–Murnaghan curve, which gives the calculated pressures within 0.13 GPa, and the phonons' free energy by a parabola, which misses it at 300 K by at most 0.101 meV per atom. Their sum F is least at the equilibrium volume. There B = V·∂²F/∂V², α = (∂s/∂V)/B with s the entropy, and Cp = Cv + T·V·B·α².

| T (K) | Volume (Å³/atom) | B (GPa) | α volume (10⁻⁶/K) | The same to first order | Cp (J/(K mol of atoms)) |
| --- | --- | --- | --- | --- | --- |
| 0 | 11.0822 | 76.4 | 0.0 | 0.0 | 0.000 |
| 50 | 11.0838 | 76.5 | 7.8 | 8.2 | 2.401 |
| 75 | 11.0866 | 76.4 | 12.3 | 13.2 | 4.400 |
| 100 | 11.0905 | 76.3 | 15.8 | 17.1 | 6.235 |
| 125 | 11.0953 | 76.2 | 18.3 | 20.0 | 7.876 |
| 150 | 11.1007 | 76.1 | 20.2 | 22.3 | 9.348 |
| 200 | 11.1126 | 75.9 | 22.8 | 25.6 | 11.867 |
| 250 | 11.1257 | 75.7 | 24.4 | 27.8 | 13.945 |
| 300 | 11.1396 | 75.6 | 25.3 | 29.4 | 15.676 |
| 350 | 11.1539 | 75.5 | 25.8 | 30.6 | 17.118 |
| 400 | 11.1685 | 75.5 | 26.1 | 31.6 | 18.314 |
| 450 | 11.1831 | 75.5 | 26.2 | 32.4 | 19.301 |
| 500 | 11.1976 | 75.6 | 26.0 | 33.0 | 20.117 |
| 600 | 11.2267 | 75.9 | 25.5 | 33.8 | 21.355 |
| 700 | 11.2548 | 76.4 | 24.6 | 34.4 | 22.219 |
| 800 | 11.2819 | 77.2 | 23.6 | 34.8 | 22.835 |
| 900 | 11.3079 | 78.1 | 22.5 | 35.1 | 23.285 |
| 1000 | 11.3328 | 79.3 | 21.4 | 35.4 | 23.621 |

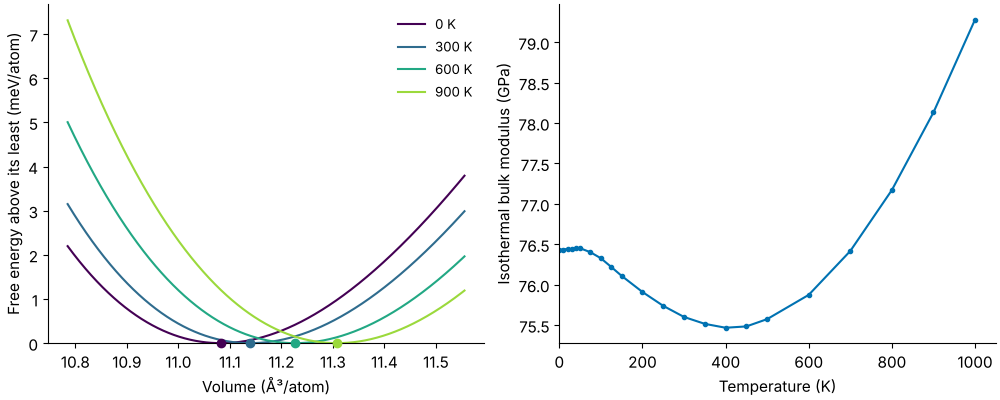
The fitted quasi-harmonic free energy of S13 against volume, each curve measured from its own lowest value, with a dot on each minimum that lies inside the range (left). The bulk modulus is the curvature at the minimum (right).

#### Error bars

The first-order calculation was repeated with a supercell of 1672 atoms, a mesh of 8×6×6 and strains of ±1.0%. Its lowest mode is 0.45 THz. At 300 K the two runs give the following.

| Run | α along a (10⁻⁶/K) | along b | along c | α volume | γ = αBV/Cv | Static B (GPa) | Cp (J/(K mol of atoms)) | Entropy (J/(K mol of atoms)) |
| --- | --- | --- | --- | --- | --- | --- | --- | --- |
| Main | 3.30 | 23.97 | 5.17 | 29.42 | 0.96 | 76.17 | 15.70 | 15.56 |
| Repeated | 3.85 | 23.73 | 5.20 | 29.80 | 0.97 | 76.15 | 15.70 | 15.56 |

The fit over volume was repeated without an outer volume.

| Fit | B (GPa) | α volume (10⁻⁶/K) |
| --- | --- | --- |
| All volumes | 75.60 | 25.30 |
| Without the smallest | 80.74 | 25.13 |
| Without the largest | 72.19 | 28.26 |

| Value | Source | Arithmetic | Change |
| --- | --- | --- | --- |
| Volume expansion, first order (10⁻⁶/K) | supercell, mesh and strain | 29.80 − 29.42 | 0.38 |
| Volume expansion, first order (10⁻⁶/K) | the two theories | 25.30 − 29.42 | −4.12 |
| Volume expansion, quasi-harmonic over volume (10⁻⁶/K) | the two theories | 29.42 − 25.30 | 4.12 |
| Volume expansion, quasi-harmonic over volume (10⁻⁶/K) | the fit's range | 28.26 − 25.30 | 2.96 |
| Grüneisen parameter, αBV/Cv | supercell, mesh and strain | 0.97 − 0.96 | 0.01 |
| Grüneisen parameter, αBV/Cv | the two theories | −4.12 × 0.0325, which is BV/Cv in 10⁶ K | −0.13 |
| Cp (J/(K mol of atoms)) | supercell, mesh and strain | 15.70 − 15.70 | 0.00 |
| Cp (J/(K mol of atoms)) | the expansion's bar | 2 × 4.14/33.16 × 0.17, which is Cp − Cv; 33.16 is the sum of the principal expansions without their signs | 0.04 |
| Vibrational entropy (J/(K mol of atoms)) | supercell, mesh and strain | 15.56 − 15.56 | 0.00 |
| Static bulk modulus (GPa) | supercell, mesh and strain | 76.15 − 76.17 | −0.02 |
| Bulk modulus, quasi-harmonic over volume (GPa) | the fit's range | 80.74 − 75.60 | 5.14 |

A value's bar is the root of the sum of the squares of its changes, and at least one in the last place that is printed.

### The polymorph's values

| At 300 K | Value | Error bar | The bar covers |
| --- | --- | --- | --- |
| Volume expansion, first order (10⁻⁶/K) | 29.4 | ±4.1 | supercell, mesh and strain; the two theories |
| Volume expansion, quasi-harmonic over volume (10⁻⁶/K) | 25.3 | ±5.1 | the two theories; the fit's range |
| Grüneisen parameter, αBV/Cv | 0.96 | ±0.13 | supercell, mesh and strain; the two theories |
| Cp (J/(K mol of atoms)) | 15.70 | ±0.04 | supercell, mesh and strain; the expansion's bar |
| Vibrational entropy (J/(K mol of atoms)) | 15.56 | ±0.01 | supercell, mesh and strain |
| Static bulk modulus (GPa) | 76.2 | ±0.1 | supercell, mesh and strain |
| Bulk modulus, quasi-harmonic over volume (GPa) | 75.6 | ±5.1 | the fit's range |
| Cp (J/(g K)) | 0.606 | ±0.002 | supercell, mesh and strain; the expansion's bar |
| Debye temperature of the hot limit, from the mean square frequency (K) | 1183 | not calculated | nothing |

The linear expansion of S13 at 300 K, to first order and in 10⁻⁶/K, is:

| Run | Along a | Along b | Along c | Least principal value | Middle | Greatest |
| --- | --- | --- | --- | --- | --- | --- |
| Main | 3.3 | 24.0 | 5.2 | −1.9 | 3.1 | 28.2 |
| Repeated with other settings | 3.9 | 23.7 | 5.2 | −1.5 | 3.2 | 28.2 |

As a test, six supercells were drawn from the harmonic phonons' own distribution of displacements, with zero-point motion. This is the rms force that the harmonic constants miss in them, as a share of the whole, at the first of 100, 300 and 600 K where it passes 40%. The test's supercell is smaller than the phonons', and has harmonic constants of its own. A large share need not shift an element's mean frequency much.

| T (K) | All atoms of S13 | B | O | P | Zn |
| --- | --- | --- | --- | --- | --- |
| 600 | 27% | 25% | 28% | 21% | 47% |

No bar covers anharmonicity beyond the quasi-harmonic level or the functional's error. For Zn in S13 47% of the rms force isn't harmonic at 600 K, so that element's motion is rough from there. No separate long-range electric term is added to the phonons, so the splitting of longitudinal from transverse optical modes is missing at Γ and rough near it. Values above room temperature assume that the phase survives.

The route over volume fits a parabola to the phonons' free energy and entropy. On the same volumes, other polynomials give:

| T (K) | Fit | Volume expansion (10⁻⁶/K) | Bulk modulus (GPa) |
| --- | --- | --- | --- |
| 900 | Parabola, as above | 22.5 | 78.1 |
| 900 | Cubic | 17.1 | 107.2 |
| 900 | Quartic | 17.1 | 107.1 |



The quasi-harmonic bulk modulus rises on warming here, which is suspect. The scan over volume keeps the shape of least static energy at each volume, and not that of least free energy. In another structure, where that was tested by freeing all six strains, it had left the expansion above 300 K too low. So the quasi-harmonic values are rough, most of all when hot.

## Thermal conductivity of the lattice of polymorph S13

The phonons here are calculated in the learned interatomic potential that was used for the structure search.

Phonons carry heat in two ways. Each mode travels as a particle until it is scattered, which gives κ = Σ c·v·v·τ/V from its heat capacity c, group velocity v and lifetime τ. Where branches lie closer together than their widths, heat also passes between them like a wave. That second part, the coherence, comes from the terms of the Green–Kubo formula that join two different branches at one wave vector, each weighted by a Lorentzian of their difference in frequency with the sum of their widths. It is negligible in simple crystals, but its share grows with temperature, and it can dominate in large or soft cells. Both need the modes' widths, and so the cubic part of the energy.

### Polymorph S13

The structure (19 atoms in the primitive cell) is at rest in the potential, and its harmonic constants come from a supercell of 3230 atoms.

#### How anharmonic it is

Six supercells were drawn at each temperature from the harmonic phonons' own distribution of displacements, with zero-point motion and without modes under 0.3 THz. The measure is the rms of the force that the harmonic constants miss, over the rms of the whole force. The test's supercell is smaller than the phonons', and has harmonic constants of its own. Perturbation theory is taken here to be rough where that passes 0.4.

| T (K) | All atoms | B | O | P | Zn |
| --- | --- | --- | --- | --- | --- |
| 100 | 0.177 | 0.198 | 0.181 | 0.165 | 0.226 |
| 300 | 0.207 | 0.247 | 0.208 | 0.182 | 0.333 |
| 600 | 0.273 | 0.248 | 0.284 | 0.213 | 0.470 |

#### Third-order force constants

Each atom of the primitive cell was moved by ±0.03 Å along each axis, together with each atom within 4.71 Å of it, in a supercell of 152 atoms. That took 27,468 supercells. From the force F on a third atom, Φ = −[F(+,+) − F(+,−) − F(−,+) + F(−,−)]/(4h²), where h is the step. The constants were kept for the 14,497 ordered sets of three atoms, the first in the primitive cell, that all lie within that range of one another. They should not depend on the order of the three, and averaging over the orders changed them by 0.23%. They should also sum to zero over any one atom, since moving the whole crystal costs nothing. The cut-off breaks that rule slightly, and restoring it changed them by 0.48%.

#### Widths

A mode decays into two others, or merges with one, at a rate given by the golden rule, and its width is that rate over 2π. The sum runs over a mesh of 378 wave vectors, of which 190 are distinct, with tetrahedra for the conservation of energy. Natural isotopes add a width that doesn't depend on temperature. Widths here are full widths in THz, and a lifetime is τ = 1/(2π × width). These are the optical modes at Γ. The rule fails for a mode that is wider than its frequency, and overstates the isotopes' width in a flat branch. No separate long-range electric term is added to the phonons, so the splitting of longitudinal from transverse optical modes is missing at Γ and rough near it.

| Mode | THz | Width at 100 K | 300 K | 600 K | From isotopes | Lifetime at 300 K (ps) |
| --- | --- | --- | --- | --- | --- | --- |
| 4 | 2.76 | 0.0351 | 0.1459 | 0.3037 | 0.0032 | 1.07 |
| 5 | 2.92 | 0.0193 | 0.0934 | 0.2004 | 0.0020 | 1.67 |
| 6 | 3.22 | 0.0243 | 0.1103 | 0.2336 | 0.0024 | 1.41 |
| 7 | 3.81 | 0.0266 | 0.1119 | 0.2373 | 0.0036 | 1.38 |
| 8 | 4.37 | 0.0329 | 0.1319 | 0.2759 | 0.0029 | 1.18 |
| 9 | 4.62 | 0.0400 | 0.1493 | 0.3130 | 0.0016 | 1.05 |
| 10 | 4.71 | 0.0428 | 0.1615 | 0.3369 | 0.0005 | 0.982 |
| 11 | 5.48 | 0.0422 | 0.1614 | 0.3408 | 0.0015 | 0.977 |
| 12 | 5.67 | 0.0555 | 0.1891 | 0.3905 | 0.0052 | 0.819 |
| 13 | 5.95 | 0.0608 | 0.2141 | 0.4449 | 0.0039 | 0.730 |
| 14 | 5.99 | 0.0748 | 0.2484 | 0.5138 | 0.0008 | 0.639 |
| 15 | 6.43 | 0.0781 | 0.2947 | 0.6212 | 0.0004 | 0.539 |
| 16 | 6.95 | 0.0771 | 0.2368 | 0.4833 | 0.0017 | 0.667 |
| 17 | 7.24 | 0.0532 | 0.1825 | 0.3831 | 0.0013 | 0.866 |
| 18 | 7.52 | 0.0760 | 0.2583 | 0.5398 | 0.0007 | 0.615 |
| 19 | 7.94 | 0.0511 | 0.1691 | 0.3506 | 0.0003 | 0.940 |
| 20 | 8.22 | 0.0371 | 0.1378 | 0.2961 | 0.0023 | 1.14 |
| 21 | 8.61 | 0.1268 | 0.3734 | 0.7631 | 0.0017 | 0.424 |
| 22 | 9.20 | 0.0931 | 0.2865 | 0.5905 | 0.0050 | 0.546 |
| 23 | 9.73 | 0.1272 | 0.3688 | 0.7522 | 0.0007 | 0.431 |
| 24 | 9.86 | 0.0990 | 0.3191 | 0.6687 | 0.0003 | 0.498 |
| 25 | 11.19 | 0.1583 | 0.4135 | 0.8317 | 0.0030 | 0.382 |
| 26 | 11.71 | 0.1414 | 0.3564 | 0.7118 | 0.0041 | 0.442 |
| 27 | 12.59 | 0.0946 | 0.2392 | 0.4847 | 0.0054 | 0.651 |
| 28 | 12.77 | 0.1930 | 0.4649 | 0.9245 | 0.0011 | 0.342 |
| 29 | 13.33 | 0.0861 | 0.2199 | 0.4461 | 0.0027 | 0.715 |
| 30 | 14.20 | 0.1269 | 0.2829 | 0.5592 | 0.0018 | 0.559 |
| 31 | 14.55 | 0.1407 | 0.3151 | 0.6238 | 0.0009 | 0.504 |
| 32 | 15.15 | 0.1140 | 0.2549 | 0.5056 | 0.0000 | 0.624 |
| 33 | 15.64 | 0.1120 | 0.2509 | 0.4996 | 0.0006 | 0.633 |
| 34 | 16.46 | 0.1172 | 0.2326 | 0.4531 | 0.0021 | 0.678 |
| 35 | 16.57 | 0.0957 | 0.1974 | 0.3941 | 0.0019 | 0.799 |
| 36 | 17.01 | 0.0678 | 0.1455 | 0.2888 | 0.0038 | 1.07 |
| 37 | 17.56 | 0.1946 | 0.3558 | 0.6718 | 0.0121 | 0.433 |
| 38 | 18.19 | 0.0889 | 0.1838 | 0.3713 | 0.0013 | 0.860 |
| 39 | 18.58 | 0.1015 | 0.1982 | 0.3842 | 0.0042 | 0.786 |
| 40 | 19.10 | 0.1102 | 0.2273 | 0.4483 | 0.0029 | 0.691 |
| 41 | 20.27 | 0.1153 | 0.2283 | 0.4508 | 0.0033 | 0.687 |
| 42 | 20.57 | 0.1053 | 0.2171 | 0.4319 | 0.0020 | 0.726 |
| 43 | 26.59 | 0.1642 | 0.3199 | 0.6134 | 0.3727 | 0.230 |
| 44 | 27.22 | 0.1072 | 0.2311 | 0.4559 | 0.0036 | 0.678 |
| 45 | 27.46 | 0.1268 | 0.2311 | 0.4343 | 0.0023 | 0.682 |
| 46 | 28.20 | 0.1394 | 0.3024 | 0.5853 | 0.0000 | 0.526 |
| 47 | 28.88 | 0.1160 | 0.2983 | 0.6001 | 0.0156 | 0.507 |
| 48 | 30.15 | 0.0820 | 0.1905 | 0.3744 | 0.0000 | 0.835 |
| 49 | 31.13 | 0.1901 | 0.3814 | 0.7126 | 0.0043 | 0.413 |
| 50 | 31.74 | 0.1198 | 0.2155 | 0.3916 | 0.0085 | 0.711 |
| 51 | 32.10 | 0.1594 | 0.3198 | 0.5941 | 0.0012 | 0.496 |
| 52 | 32.44 | 0.1998 | 0.3062 | 0.5210 | 0.1232 | 0.371 |
| 53 | 32.86 | 0.2053 | 0.3405 | 0.5947 | 0.4718 | 0.196 |
| 54 | 33.86 | 0.1467 | 0.2568 | 0.4566 | 0.0031 | 0.612 |
| 55 | 34.66 | 0.1752 | 0.2895 | 0.4993 | 0.0199 | 0.514 |
| 56 | 35.11 | 0.1334 | 0.2089 | 0.3534 | 0.0001 | 0.761 |
| 57 | 36.67 | 0.1006 | 0.1406 | 0.2264 | 0.0001 | 1.13 |

Over the whole mesh at 300 K, with the branches numbered by frequency and the means weighted by heat capacity:

| Branch | Mean THz | Heat capacity (kJ/(m³ K)) | Mean speed (km/s) | Mean width (THz) | Particle conductivity (mW/(m K)) |
| --- | --- | --- | --- | --- | --- |
| 1 | 1.83 | 65.4 | 1.539 | 0.0526 | 460.2 |
| 2 | 2.17 | 65.2 | 1.498 | 0.0611 | 599.8 |
| 3 | 2.58 | 64.9 | 1.160 | 0.0707 | 404.6 |
| 4 | 2.94 | 64.8 | 0.810 | 0.0801 | 41.3 |
| 5 | 3.22 | 64.6 | 0.913 | 0.0857 | 50.6 |
| 6 | 3.56 | 64.3 | 0.992 | 0.0881 | 56.4 |
| 7 | 3.90 | 63.9 | 0.980 | 0.1079 | 42.6 |
| 8 | 4.29 | 63.5 | 0.860 | 0.1190 | 31.3 |
| 9 | 4.66 | 63.1 | 0.712 | 0.1412 | 15.9 |
| 10 | 4.97 | 62.6 | 0.773 | 0.1578 | 16.5 |
| 11 | 5.37 | 62.1 | 0.710 | 0.1758 | 11.8 |
| 12 | 5.68 | 61.7 | 0.760 | 0.1866 | 12.2 |
| 13 | 5.99 | 61.2 | 0.753 | 0.1869 | 12.7 |
| 14 | 6.31 | 60.7 | 0.730 | 0.1910 | 11.2 |
| 15 | 6.61 | 60.2 | 0.691 | 0.1938 | 10.7 |
| 16 | 6.89 | 59.7 | 0.704 | 0.2014 | 9.6 |
| 17 | 7.29 | 59.0 | 0.730 | 0.2286 | 8.7 |
| 18 | 7.66 | 58.3 | 0.736 | 0.2356 | 8.6 |
| 19 | 8.07 | 57.6 | 0.680 | 0.2766 | 6.3 |
| 20 | 8.31 | 57.1 | 0.620 | 0.2755 | 5.3 |
| 21 | 8.65 | 56.4 | 0.707 | 0.3105 | 5.9 |
| 22 | 9.09 | 55.5 | 0.656 | 0.2773 | 5.5 |
| 23 | 9.53 | 54.6 | 0.744 | 0.2965 | 6.5 |
| 24 | 10.24 | 53.0 | 0.854 | 0.3768 | 8.2 |
| 25 | 11.18 | 50.9 | 0.517 | 0.3595 | 2.9 |
| 26 | 11.66 | 49.8 | 0.557 | 0.3373 | 2.8 |
| 27 | 12.68 | 47.4 | 0.375 | 0.2717 | 1.6 |
| 28 | 13.03 | 46.5 | 0.466 | 0.3430 | 1.9 |
| 29 | 13.44 | 45.5 | 0.699 | 0.2403 | 7.8 |
| 30 | 14.05 | 44.1 | 0.793 | 0.3527 | 4.9 |
| 31 | 14.67 | 42.5 | 0.483 | 0.3075 | 2.1 |
| 32 | 15.36 | 40.9 | 0.392 | 0.2476 | 1.5 |
| 33 | 15.76 | 39.9 | 0.481 | 0.2252 | 2.7 |
| 34 | 16.28 | 38.6 | 0.463 | 0.2545 | 2.2 |
| 35 | 16.64 | 37.8 | 0.651 | 0.2289 | 4.9 |
| 36 | 16.99 | 36.9 | 0.449 | 0.1886 | 3.0 |
| 37 | 17.56 | 35.6 | 0.477 | 0.2536 | 2.4 |
| 38 | 18.08 | 34.3 | 0.819 | 0.2819 | 5.8 |
| 39 | 18.47 | 33.4 | 0.947 | 0.2354 | 9.4 |
| 40 | 19.40 | 31.3 | 1.031 | 0.1970 | 10.9 |
| 41 | 20.02 | 29.9 | 0.562 | 0.2024 | 2.9 |
| 42 | 21.09 | 27.6 | 1.206 | 0.2692 | 9.2 |
| 43 | 26.09 | 18.2 | 1.036 | 0.6562 | 3.0 |
| 44 | 27.36 | 16.3 | 0.213 | 0.9086 | 0.1 |
| 45 | 27.66 | 15.9 | 0.567 | 0.4303 | 1.2 |
| 46 | 28.68 | 14.4 | 0.689 | 0.3371 | 1.9 |
| 47 | 29.27 | 13.7 | 0.874 | 0.2899 | 2.5 |
| 48 | 30.34 | 12.3 | 0.487 | 0.2840 | 1.0 |
| 49 | 31.31 | 11.2 | 0.626 | 0.4196 | 0.8 |
| 50 | 31.84 | 10.6 | 0.585 | 0.2693 | 1.0 |
| 51 | 32.39 | 10.1 | 0.893 | 0.4274 | 1.7 |
| 52 | 32.87 | 9.6 | 0.684 | 0.5287 | 0.7 |
| 53 | 33.48 | 9.0 | 1.258 | 0.3212 | 3.0 |
| 54 | 34.42 | 8.2 | 0.907 | 0.2910 | 2.0 |
| 55 | 34.85 | 7.8 | 0.751 | 0.2813 | 1.4 |
| 56 | 35.74 | 7.1 | 1.492 | 0.2426 | 5.8 |
| 57 | 37.45 | 6.0 | 1.458 | 0.2034 | 5.2 |

The heat capacity comes to 2.34 MJ/(m³ K), and the last column to 1.95 W/(m K). The mean mode moves at 0.77 km/s and has a width of 0.22 THz, against a mean spacing between branches of 38.40/57 = 0.67 THz. Weighted by the particle conductivity, the median speed is 2.89 km/s, the median lifetime 7.3 ps and the median mean free path 23 nm.

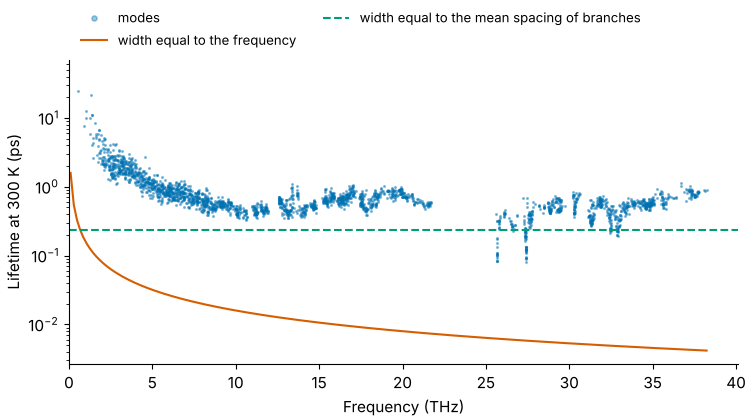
The lifetimes at 300 K of 2,500 modes of S13, picked at random from the mesh's distinct wave vectors. Modes below the dashed line overlap their neighbours, as do some above it where branches crowd. Below the solid line a mode would hardly oscillate, and none of those drawn lies there.

#### The conductivity

Conductivities are in W/(m K). x, y and z are the Cartesian axes in which the conventional cell's unit vectors are a = (1.000, 0.000, 0.000), b = (−0.043, 0.999, 0.000), c = (−0.118, −0.385, 0.916).

| T (K) | xx | yy | zz | yz | xz | xy | Mean as particles | Mean between branches | Mean in total | Width ÷ frequency, capped at 100%, mean by heat capacity |
| --- | --- | --- | --- | --- | --- | --- | --- | --- | --- | --- |
| 50 | 23.008 | 17.465 | 20.815 | −0.226 | −2.622 | 2.183 | 20.420 | 0.010 | 20.430 | 0.2% |
| 100 | 8.086 | 5.976 | 6.921 | −0.106 | −0.892 | 0.693 | 6.925 | 0.069 | 6.995 | 0.8% |
| 150 | 4.974 | 3.636 | 4.196 | −0.072 | −0.531 | 0.416 | 4.117 | 0.151 | 4.269 | 1.3% |
| 200 | 3.750 | 2.710 | 3.130 | −0.058 | −0.387 | 0.307 | 2.965 | 0.232 | 3.197 | 1.7% |
| 300 | 2.755 | 1.960 | 2.267 | −0.045 | −0.269 | 0.218 | 1.952 | 0.375 | 2.327 | 2.5% |
| 400 | 2.347 | 1.665 | 1.921 | −0.039 | −0.222 | 0.183 | 1.487 | 0.491 | 1.978 | 3.2% |
| 500 | 2.128 | 1.517 | 1.742 | −0.035 | −0.197 | 0.165 | 1.213 | 0.583 | 1.796 | 3.8% |
| 600 | 1.990 | 1.431 | 1.634 | −0.033 | −0.180 | 0.153 | 1.028 | 0.658 | 1.685 | 4.5% |
| 750 | 1.857 | 1.355 | 1.535 | −0.031 | −0.164 | 0.140 | 0.838 | 0.745 | 1.582 | 5.5% |
| 900 | 1.770 | 1.312 | 1.474 | −0.030 | −0.152 | 0.130 | 0.707 | 0.812 | 1.519 | 6.5% |

At 300 K the principal values are 1.90, 2.16 and 2.92, and the terms between branches give 16% of the mean. From 300 to 600 K the mean goes as T to the power −0.47, where particles with a classical heat capacity would give −1. The value at 50 K hangs on few modes, and is the least sure.

With the heat capacity C, the mean conductivity gives the diffusivity κ/C, which sets how fast a change of temperature spreads, and the effusivity √(κC), which sets how much heat a surface takes up.

| T (K) | κ (W/(m K)) | C (MJ/(m³ K)) | Diffusivity (mm²/s) | Effusivity (W √s/(m² K)) |
| --- | --- | --- | --- | --- |
| 100 | 6.99 | 0.930 | 7.52 | 2550 |
| 300 | 2.33 | 2.34 | 0.993 | 2340 |
| 600 | 1.69 | 3.19 | 0.529 | 2320 |

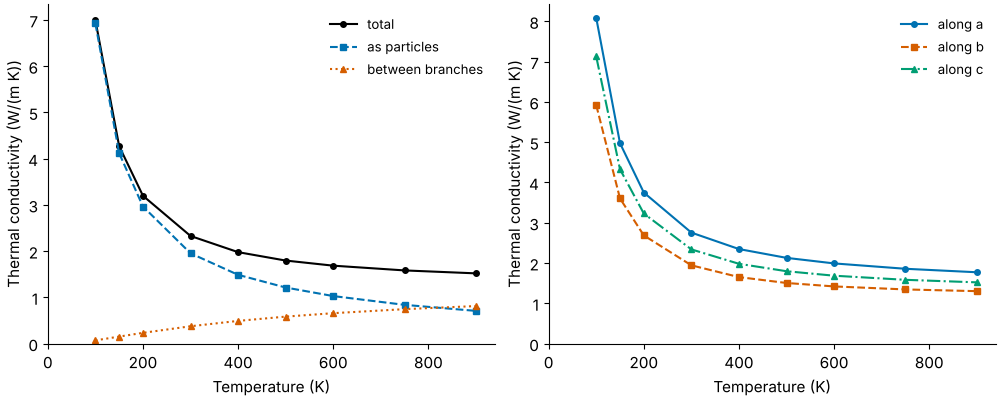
The lattice's thermal conductivity of S13, from the first run (on a mesh, with Lorentzian lines), as the mean over directions with its two parts (left), and in total along the conventional cell's axes (right).

#### Which phonons carry it

| Frequency (THz) | Particle conductivity at 300 K (mW/(m K)) |
| --- | --- |
| 0.00 to 1.91 | 1148.0 |
| 1.91 to 3.82 | 483.9 |
| 3.82 to 5.74 | 107.3 |
| 5.74 to 7.65 | 60.7 |
| 7.65 to 9.56 | 32.1 |
| 9.56 to 11.47 | 13.4 |
| 11.47 to 13.38 | 8.3 |
| 13.38 to 15.29 | 12.9 |
| 15.29 to 17.21 | 14.0 |
| 17.21 to 19.12 | 18.1 |
| 19.12 to 21.03 | 18.4 |
| 21.03 to 22.94 | 4.1 |
| 22.94 to 24.85 | 0.0 |
| 24.85 to 26.77 | 2.9 |
| 26.77 to 28.68 | 2.5 |
| 28.68 to 30.59 | 4.1 |
| 30.59 to 32.50 | 3.2 |
| 32.50 to 34.41 | 5.1 |
| 34.41 to 36.33 | 7.7 |
| 36.33 to 38.24 | 5.7 |

| Mean free path up to (nm) | Share of the particle conductivity |
| --- | --- |
| 0.24 | 0.4% |
| 0.48 | 2.9% |
| 0.96 | 9.4% |
| 1.9 | 16.9% |
| 3.9 | 24.5% |
| 7.7 | 33.9% |
| 15 | 43.0% |
| 31 | 55.2% |
| 62 | 75.5% |
| 124 | 92.3% |

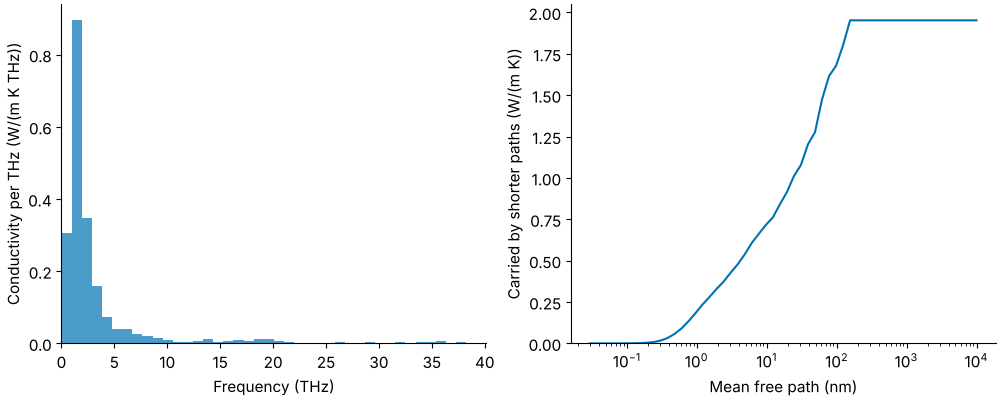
Which phonons of S13 carry the particle part of the conductivity at 300 K, by frequency (left) and accumulated over mean free path (right). Half of it comes from under 1.7 THz, and half from paths shorter than 23 nm.

Walls a distance L apart add a rate of about v/L to each mode. This is the mean conductivity with them, taking the terms between branches as unchanged, beside that of an isotopically pure crystal.

| T (K) | Large crystal | L = 10 nm | L = 30 nm | L = 100 nm | L = 1,000 nm | No isotopes |
| --- | --- | --- | --- | --- | --- | --- |
| 100 | 6.99 | 1.23 | 2.13 | 3.47 | 6.01 | 7.20 |
| 300 | 2.33 | 1.19 | 1.52 | 1.88 | 2.26 | 2.35 |
| 600 | 1.69 | 1.24 | 1.41 | 1.56 | 1.67 | 1.70 |

#### Convergence

At 300 K, as means over directions in W/(m K):

| Run | Wave vectors | Range of the constants (Å) | As particles | Between branches | Total |
| --- | --- | --- | --- | --- | --- |
| Main | 378 | 4.71 | 1.952 | 0.375 | 2.327 |
| Coarser mesh | 140 | 4.71 | 1.696 | 0.375 | 2.071 |
| Coarser mesh and shorter range | 140 | 3.87 | 1.422 | 0.392 | 1.814 |

The runs' differences give an error bar on the mean at 300 K. Where the finer mesh gives more, what a mesh misses is taken to go as its spacing.

| Source | Arithmetic | Change (W/(m K)) |
| --- | --- | --- |
| Mesh, carried on to an endless one | (2.327 − 2.071)/(∛(378/140) − 1) | 0.652 |
| Range of the constants | 1.814 − 2.071 | −0.257 |

The root of the sum of their squares is 0.701 W/(m K).

A finite mesh misses the longest sound waves, and relaxation times treat collisions that keep the crystal momentum as if they resisted the flow. Both tend to make the value too low, and leaving out four-phonon scattering and defects makes it too high.

### The polymorph's values

At 300 K the mean is 2.3 ± 0.7 W/(m K). That bar is the mean's alone, and covers the mesh and the range of the third-order constants, but those constants weren't tested against DFT for S13. It doesn't cover the harmonic supercell's size, four-phonon scattering, the shift of frequencies with temperature or defects, which may matter more.

At 300 K S13 conducts 2.75, 1.94 and 2.34 W/(m K) along its conventional axes a, b and c. Half of its particle part comes from mean free paths under 23 nm, and grains of 30 nm would bring the mean down to 1.52 W/(m K).

In S13 a coarser mesh changes the value at 300 K by −11%, so it isn't converged to better than that. For Zn in S13 47% of the rms force isn't harmonic at 600 K, so that element's motion is rough from there. No separate long-range electric term is added to the phonons, so the splitting of longitudinal from transverse optical modes is missing at Γ and rough near it. The values are for a perfect crystal, and assume that the phase survives at each temperature.



## Inelastic neutron scattering of polymorph S13

The phonons here are calculated in the learned interatomic potential that was used for the structure search.

A neutron that creates a phonon loses that phonon's energy, so the scattering at each momentum transfer Q maps the spectrum. For one mode of angular frequency ω and eigenvector e, the strength is |Σ b·exp(−Q·U·Q/2)·(Q·e)/√m|²·(n + 1)·ħ/(2ω). Σ runs over the primitive cell's N atoms, b is the natural element's coherent scattering length in pymatgen's table, U the atom's mean square displacement, m its mass and n the mode's occupation. The dynamical matrix is taken at Q with the atoms' positions in its phases, so e already holds the phase factor through which the atoms interfere. S(Q, E) is the sum of the strengths in an energy bin, averaged over the directions of Q, and divided by N and by the bin's width. Modes under 0.1 THz are left out.

### Polymorph S13

The phonons are the learned potential's, from a supercell of 3230 atoms. In each of 40 shells of Q, 0.25 1/Å thick, 100 vectors were drawn at random. The table gives S(Q, E) in thousandths of fm² per meV and atom, averaged over ranges of Q in 1/Å. Empty rows are skipped. Below the optical modes the scattering comes from few of the vectors, and is the least sure. Warming fills the low modes, but its thermal factor also weakens every one-phonon line, so the warm spectrum can lie under the cold one at high energies.

| Energy (meV) | 20 K, Q 0 to 2 | 20 K, Q 2 to 4 | 20 K, Q 4 to 6 | 20 K, Q 6 to 8 | 20 K, Q 8 to 10 | 300 K, Q 2 to 10 |
| --- | --- | --- | --- | --- | --- | --- |
| 0.0 to 2.6 | 0.4 | 1.8 | 1.1 | 16.4 | 30.5 | 88.5 |
| 2.6 to 5.2 | 0.5 | 3.8 | 8.7 | 20.2 | 45.9 | 93.0 |
| 5.2 to 7.9 | 1.3 | 12.7 | 35.1 | 61.5 | 94.7 | 164.8 |
| 7.9 to 10.5 | 1.9 | 19.8 | 61.4 | 92.4 | 158.2 | 202.7 |
| 10.5 to 13.1 | 1.7 | 20.7 | 59.7 | 103.6 | 156.1 | 168.0 |
| 13.1 to 15.7 | 1.4 | 13.8 | 43.3 | 70.5 | 113.5 | 102.9 |
| 15.7 to 18.4 | 1.3 | 13.7 | 39.4 | 64.8 | 102.3 | 83.9 |
| 18.4 to 21.0 | 1.6 | 14.8 | 42.7 | 67.8 | 112.1 | 81.3 |
| 21.0 to 23.6 | 1.5 | 13.9 | 42.7 | 64.2 | 111.2 | 73.8 |
| 23.6 to 26.2 | 1.7 | 15.4 | 42.1 | 66.7 | 111.8 | 70.1 |
| 26.2 to 28.8 | 1.9 | 16.2 | 43.4 | 69.5 | 113.9 | 68.6 |
| 28.8 to 31.5 | 1.2 | 10.6 | 29.1 | 45.4 | 75.9 | 43.4 |
| 31.5 to 34.1 | 1.6 | 11.7 | 34.0 | 52.4 | 84.0 | 47.4 |
| 34.1 to 36.7 | 1.7 | 10.5 | 32.3 | 45.6 | 82.9 | 43.2 |
| 36.7 to 39.3 | 1.3 | 7.7 | 22.8 | 34.2 | 54.6 | 29.3 |
| 39.3 to 41.9 | 0.8 | 4.8 | 14.4 | 21.7 | 36.0 | 18.4 |
| 41.9 to 44.6 | 0.3 | 2.9 | 8.0 | 13.7 | 20.7 | 10.7 |
| 44.6 to 47.2 | 0.6 | 4.8 | 13.9 | 21.6 | 38.2 | 17.9 |
| 47.2 to 49.8 | 0.7 | 4.4 | 12.7 | 20.3 | 34.7 | 16.1 |
| 49.8 to 52.4 | 0.4 | 2.3 | 7.6 | 12.0 | 19.1 | 8.8 |
| 52.4 to 55.1 | 1.1 | 7.3 | 21.1 | 35.2 | 54.1 | 25.1 |
| 55.1 to 57.7 | 0.7 | 4.6 | 12.1 | 21.1 | 33.1 | 15.0 |
| 57.7 to 60.3 | 0.7 | 3.6 | 10.7 | 17.4 | 27.3 | 12.4 |
| 60.3 to 62.9 | 0.6 | 3.1 | 9.4 | 15.4 | 26.4 | 11.2 |
| 62.9 to 65.5 | 1.2 | 6.0 | 18.3 | 30.5 | 48.0 | 21.2 |
| 65.5 to 68.2 | 0.7 | 4.1 | 13.2 | 19.6 | 32.0 | 14.2 |
| 68.2 to 70.8 | 1.0 | 4.8 | 16.7 | 27.4 | 44.2 | 19.0 |
| 70.8 to 73.4 | 0.4 | 2.8 | 9.6 | 16.5 | 28.6 | 11.6 |
| 73.4 to 76.0 | 0.6 | 2.6 | 10.2 | 17.3 | 26.7 | 11.5 |
| 76.0 to 78.6 | 0.4 | 1.9 | 6.9 | 9.8 | 16.4 | 7.1 |
| 78.6 to 81.3 | 0.4 | 2.1 | 6.9 | 11.6 | 18.9 | 7.9 |
| 81.3 to 83.9 | 0.5 | 2.1 | 8.4 | 14.3 | 23.7 | 9.8 |
| 83.9 to 86.5 | 0.2 | 0.8 | 3.6 | 5.5 | 8.8 | 3.8 |
| 86.5 to 89.1 | 0.3 | 1.0 | 3.9 | 6.3 | 8.8 | 4.0 |
| 89.1 to 91.8 | 0.1 | 0.3 | 0.8 | 1.9 | 2.6 | 1.1 |
| 104.9 to 107.5 | 0.3 | 1.2 | 3.4 | 6.1 | 9.5 | 4.1 |
| 107.5 to 110.1 | 0.3 | 0.9 | 2.4 | 4.6 | 6.2 | 2.9 |
| 110.1 to 112.7 | 0.1 | 0.5 | 1.0 | 2.3 | 3.1 | 1.4 |
| 112.7 to 115.3 | 1.0 | 4.7 | 11.5 | 22.4 | 33.7 | 14.6 |
| 115.3 to 118.0 | 0.1 | 0.7 | 1.9 | 3.7 | 5.6 | 2.4 |
| 118.0 to 120.6 | 0.3 | 2.3 | 4.4 | 9.4 | 13.0 | 5.9 |
| 120.6 to 123.2 | 0.2 | 1.8 | 3.0 | 7.5 | 9.3 | 4.4 |
| 123.2 to 125.8 | 0.3 | 2.1 | 3.6 | 8.2 | 10.0 | 4.8 |
| 125.8 to 128.5 | 0.1 | 0.3 | 0.7 | 1.3 | 2.4 | 0.9 |
| 128.5 to 131.1 | 0.3 | 2.5 | 4.0 | 11.3 | 13.1 | 6.2 |
| 131.1 to 133.7 | 0.3 | 2.6 | 4.0 | 11.5 | 13.0 | 6.2 |
| 133.7 to 136.3 | 0.4 | 3.6 | 5.1 | 15.6 | 19.2 | 8.8 |
| 136.3 to 138.9 | 0.3 | 2.2 | 3.3 | 9.1 | 10.4 | 5.0 |
| 138.9 to 141.6 | 0.2 | 1.0 | 2.0 | 4.7 | 5.3 | 2.6 |
| 141.6 to 144.2 | 0.3 | 2.7 | 4.2 | 11.6 | 12.9 | 6.3 |
| 144.2 to 146.8 | 0.1 | 1.3 | 2.0 | 5.8 | 5.6 | 2.9 |
| 146.8 to 149.4 | 0.1 | 1.3 | 1.7 | 5.2 | 6.3 | 2.9 |
| 149.4 to 152.1 | 0.0 | 0.2 | 0.4 | 1.1 | 1.0 | 0.5 |
| 152.1 to 154.7 | 0.1 | 0.8 | 1.3 | 3.1 | 3.3 | 1.7 |
| 154.7 to 157.3 | 0.1 | 1.0 | 1.3 | 4.2 | 5.0 | 2.3 |
| 157.3 to 159.9 | 0.0 | 0.0 | 0.1 | 0.1 | 0.2 | 0.1 |

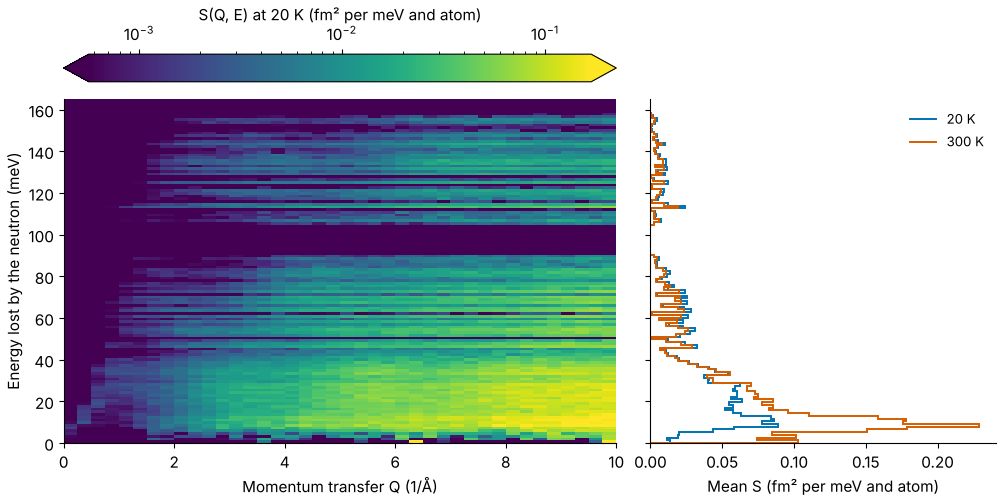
The coherent one-phonon scattering by a powder of S13 at 20 K (left, on a logarithmic scale), and its mean over Q from 2 to 10 1/Å at two temperatures (right). The speckle comes from sampling 100 vectors in each shell of Q.

These are the peaks of the mean spectrum at 20 K. A peak is a bin, 1.31 meV wide, that stands over three combined standard errors above the dip between it and any higher one. The search starts after the first bin that lies wholly above 0.1 THz, and at most the ten highest are listed.

| Energy (meV) | THz | S (fm² per meV and atom) | Standard error of S over ten batches of directions |
| --- | --- | --- | --- |
| 8.5 | 2.06 | 0.0886 | ±0.0023 |
| 20.3 | 4.91 | 0.0638 | ±0.0015 |
| 28.2 | 6.81 | 0.0627 | ±0.0015 |
| 33.4 | 8.08 | 0.0538 | ±0.0010 |
| 46.5 | 11.25 | 0.0321 | ±0.0007 |
| 54.4 | 13.15 | 0.0310 | ±0.0012 |
| 61.0 | 14.74 | 0.0259 | ±0.0006 |
| 63.6 | 15.37 | 0.0280 | ±0.0006 |
| 67.5 | 16.32 | 0.0257 | ±0.0005 |
| 70.1 | 16.96 | 0.0254 | ±0.0008 |

### Limits

As a test, six supercells were drawn from the harmonic phonons' own distribution of displacements, with zero-point motion. This is the rms force that the harmonic constants miss in them, as a share of the whole, at the first of 100, 300 and 600 K where it passes 40%. The test's supercell is smaller than the phonons', and has harmonic constants of its own. A large share need not shift an element's mean frequency much.

| T (K) | All atoms of S13 | B | O | P | Zn |
| --- | --- | --- | --- | --- | --- |
| 600 | 27% | 25% | 28% | 21% | 47% |

The bars cover the sampling alone. Incoherent scattering, absorption, scattering by several phonons and the modes' widths are left out, as is which Q and E an instrument can reach. For Zn in S13 47% of the rms force isn't harmonic at 600 K, so that element's motion is rough from there. No separate long-range electric term is added to the phonons, so the splitting of longitudinal from transverse optical modes is missing at Γ and rough near it. Neutrons are strongly absorbed by natural B, and that absorption is left out.

## Powder patterns and thermal motion of polymorph S13

DFT here is VASP in r²SCAN+rVV10.

The phonons here are calculated in the learned interatomic potential that was used for the structure search.

A powder pattern is how a laboratory would recognise the phase. The lines' places follow from the cell by Bragg's law, λ = 2d sin θ, and their strengths from the structure factor F = Σ f·exp(−2π² g·U·g)·exp(2πi g·r), summed over the atoms. Here g is the reciprocal vector of length 1/d, r an atom's place, U its tensor of mean square displacements, and f its scattering strength. For X-rays f starts at the atomic number and falls with sin θ/λ, and for neutrons it's a fixed length, which doesn't grow with the atomic number. Both come from standard tables for neutral, natural atoms. The wavelength is set to λ = 1.5406 Å (copper Kα₁) throughout.

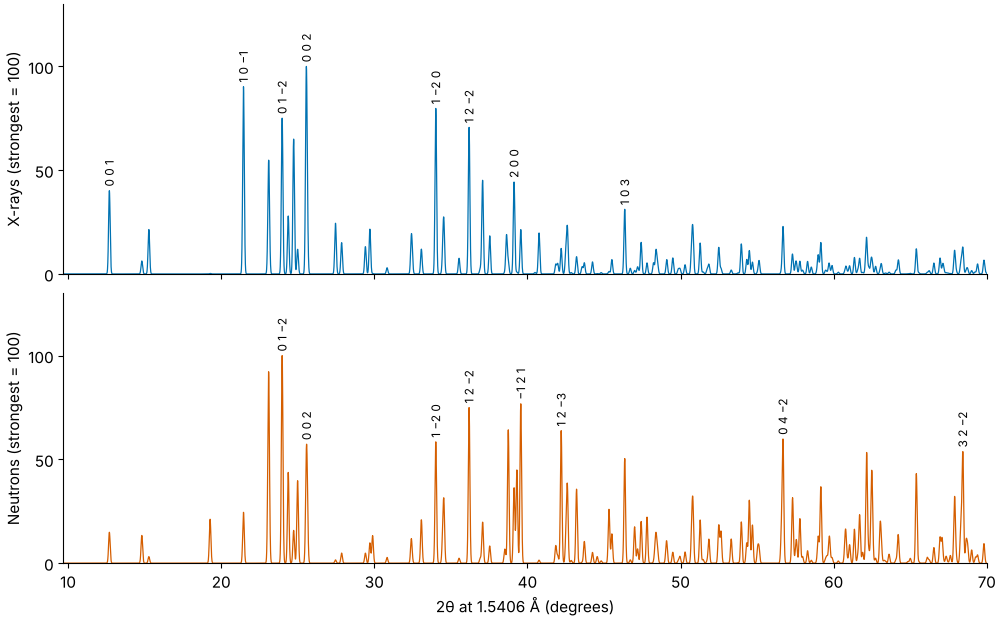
The calculated powder pattern of S13, for X-rays (top) and neutrons (bottom). Lines are given a full width of 0.12°, and some strong peaks are labelled, in the conventional cell of S13, by the reflection that adds the most at their top.

### Polymorph S13

DFT's static cell, in P1, has a = 4.646, b = 6.448 and c = 7.604 Å, with α = 112.4°, β = 97.1° and γ = 92.5°. The thermal strain comes from the learned potential's phonons in twelve strained cells. To first order it is the elastic compliance times Σ E·γ/V, where E is a mode's energy with its zero-point part, γ its Grüneisen tensor and V the volume. At 300 K that gives 0.31%, 0.84% and 0.34% along a, b and c. The cell then has a = 4.660, b = 6.503 and c = 7.629 Å, with α = 112.5°, β = 96.9° and γ = 92.8°, which is 1.4% larger in volume. The fractional coordinates are left as DFT's.

#### Thermal motion

An atom of mass m has U = Σ E·e·e*/(m·ω²), averaged over the mesh's wave vectors and summed over the branches, where E is a mode's energy with its zero-point part and e the atom's part of its eigenvector. These come from the learned potential's harmonic phonons, on a mesh of 12×10×8. A finite mesh misses a little of the longest waves' motion. At 300 K the distinct sites have the following, in Å², with B = 8π²U for the mean.

| Element and Wyckoff letter | x | y | z | Least U | Middle | Greatest | Mean U | B |
| --- | --- | --- | --- | --- | --- | --- | --- | --- |
| B a | 0.2514 | 0.8747 | 0.9356 | 0.0048 | 0.0058 | 0.0070 | 0.0059 | 0.46 |
| O a | 0.0242 | 0.3979 | 0.4408 | 0.0059 | 0.0071 | 0.0091 | 0.0074 | 0.58 |
| O a | 0.1605 | 0.7547 | 0.0509 | 0.0047 | 0.0065 | 0.0127 | 0.0080 | 0.63 |
| O a | 0.0882 | 0.0811 | 0.9763 | 0.0046 | 0.0067 | 0.0086 | 0.0066 | 0.52 |
| O a | 0.9636 | 0.8554 | 0.3698 | 0.0047 | 0.0085 | 0.0134 | 0.0089 | 0.70 |
| O a | 0.6946 | 0.9829 | 0.6842 | 0.0055 | 0.0081 | 0.0100 | 0.0079 | 0.62 |
| O a | 0.3894 | 0.6265 | 0.2857 | 0.0056 | 0.0078 | 0.0101 | 0.0078 | 0.62 |
| O a | 0.1613 | 0.3353 | 0.7378 | 0.0053 | 0.0094 | 0.0113 | 0.0087 | 0.69 |
| O a | 0.5647 | 0.4867 | 0.6133 | 0.0044 | 0.0083 | 0.0113 | 0.0080 | 0.63 |
| O a | 0.1667 | 0.7308 | 0.7343 | 0.0055 | 0.0066 | 0.0086 | 0.0069 | 0.55 |
| O a | 0.4259 | 0.0538 | 0.3534 | 0.0055 | 0.0092 | 0.0133 | 0.0093 | 0.73 |
| O a | 0.5676 | 0.9406 | 0.9816 | 0.0043 | 0.0072 | 0.0120 | 0.0078 | 0.62 |
| O a | 0.7053 | 0.3296 | 0.9938 | 0.0062 | 0.0101 | 0.0149 | 0.0104 | 0.82 |
| P a | 0.7515 | 0.0826 | 0.9030 | 0.0041 | 0.0054 | 0.0062 | 0.0052 | 0.41 |
| P a | 0.2427 | 0.4816 | 0.6280 | 0.0039 | 0.0054 | 0.0066 | 0.0053 | 0.42 |
| P a | 0.2404 | 0.8347 | 0.2777 | 0.0046 | 0.0052 | 0.0054 | 0.0051 | 0.40 |
| Zn a | 0.2991 | 0.4007 | 0.0126 | 0.0065 | 0.0092 | 0.0110 | 0.0089 | 0.70 |
| Zn a | 0.7895 | 0.1655 | 0.5220 | 0.0051 | 0.0085 | 0.0151 | 0.0095 | 0.75 |
| Zn a | 0.7560 | 0.6578 | 0.4765 | 0.0057 | 0.0069 | 0.0113 | 0.0080 | 0.63 |

| T (K) | Mean U of B | Mean U of O | Mean U of P | Mean U of Zn |
| --- | --- | --- | --- | --- |
| 0 | 0.0026 | 0.0031 | 0.0016 | 0.0020 |
| 100 | 0.0033 | 0.0040 | 0.0024 | 0.0034 |
| 200 | 0.0045 | 0.0059 | 0.0037 | 0.0060 |
| 300 | 0.0059 | 0.0081 | 0.0052 | 0.0088 |
| 400 | 0.0073 | 0.0104 | 0.0067 | 0.0116 |
| 600 | 0.0103 | 0.0152 | 0.0099 | 0.0173 |
| 900 | 0.0150 | 0.0224 | 0.0146 | 0.0259 |

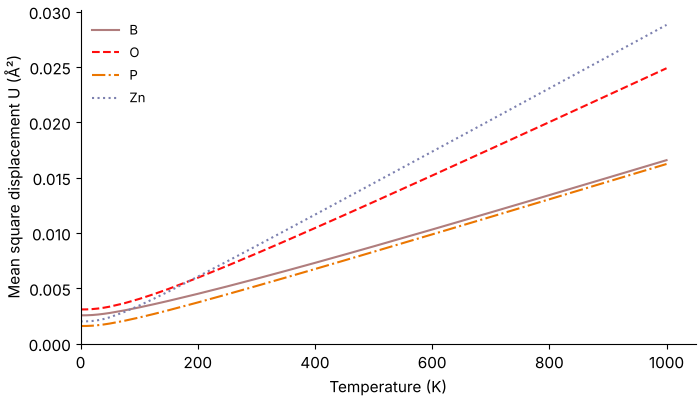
The harmonic mean square displacement along one direction in S13, averaged over directions and over each element's atoms. What remains at 0 K is zero-point motion.

#### The strongest X-ray line, worked through

For 1 0 −1, d = 4.1381 Å, so 2θ = 21.46° and sin θ/λ = 0.1208 per Å. Each element's sum is over its atoms in the calculated cell of 19, and holds their phases and thermal factors.

| Element | f (electrons) | Sum, real part | Imaginary part |
| --- | --- | --- | --- |
| B | 3.74 | −0.399 | 0.910 |
| O | 6.94 | 0.576 | 0.417 |
| P | 12.50 | 0.797 | −1.698 |
| Zn | 27.20 | −0.516 | 2.917 |

Adding f times each sum gives |F| = 64.4 electrons. The line's strength is |F|² times the number of equivalent reflections, 2, times the Lorentz and polarisation factor (1 + cos²2θ)/(sin²θ·cos θ) = 54.8. Neutrons have the same form without the factor 1 + cos²2θ.

#### Lines

From 2θ = 3.1° to 70°, 172 distinct reflections reach 1% of the strongest for X-rays or for neutrons. These are the 150 strongest. Reflections that overlap are listed apart.

| h k l | d (Å) | 2θ (°) | Equivalents | X-ray F (electrons) | X-ray strength (strongest = 100) | Neutron F (fm) | Neutron strength (strongest = 100) |
| --- | --- | --- | --- | --- | --- | --- | --- |
| 0 0 1 | 6.9661 | 12.70 | 2 | 25.1 | 44.5 | 7.1 | 14.9 |
| 0 1 0 | 5.9740 | 14.82 | 2 | 11.6 | 6.9 | 7.9 | 13.4 |
| 0 1 −1 | 5.7955 | 15.28 | 2 | 22.1 | 23.7 | 3.9 | 3.1 |
| 1 0 0 | 4.6009 | 19.28 | 2 | 3.1 | 0.3 | 12.8 | 21.1 |
| 1 0 −1 | 4.1381 | 21.46 | 2 | 64.4 | 100.0 | 15.3 | 24.5 |
| 0 1 1 | 3.8495 | 23.09 | 2 | 41.3 | 35.3 | 27.3 | 67.5 |
| 1 −1 0 | 3.8435 | 23.12 | 2 | 37.8 | 29.4 | 18.1 | 29.8 |
| 0 1 −2 | 3.7078 | 23.98 | 2 | 66.0 | 83.2 | 34.4 | 100.0 |
| 1 1 −1 | 3.6483 | 24.38 | 2 | 41.0 | 31.0 | 23.1 | 43.7 |
| 1 0 1 | 3.5968 | 24.73 | 2 | 63.4 | 72.1 | 14.1 | 15.8 |
| 1 −1 1 | 3.5602 | 24.99 | 2 | 27.4 | 13.2 | 22.6 | 39.7 |
| 0 0 2 | 3.4831 | 25.55 | 2 | 75.5 | 95.2 | 23.1 | 40.0 |
| 1 1 0 | 3.4746 | 25.62 | 2 | 42.5 | 30.0 | 19.7 | 28.8 |
| 0 2 −1 | 3.2448 | 27.47 | 2 | 43.4 | 27.1 | 4.9 | 1.6 |
| −1 1 1 | 3.1992 | 27.87 | 2 | 34.6 | 16.7 | 8.7 | 4.8 |
| 1 1 −2 | 3.0338 | 29.42 | 2 | 34.3 | 14.6 | 9.2 | 4.8 |
| 1 0 −2 | 3.0046 | 29.71 | 2 | 44.4 | 23.9 | 13.2 | 9.8 |
| 0 2 0 | 2.9870 | 29.89 | 2 | 4.1 | 0.2 | 15.4 | 13.2 |
| 0 2 −2 | 2.8978 | 30.83 | 2 | 17.2 | 3.3 | 7.2 | 2.7 |
| 1 −1 2 | 2.7596 | 32.42 | 2 | 41.1 | 17.0 | 15.4 | 11.3 |
| 1 1 1 | 2.7551 | 32.47 | 2 | 26.6 | 7.1 | 4.2 | 0.8 |
| 1 −2 1 | 2.7064 | 33.07 | 2 | 37.1 | 13.2 | 21.3 | 20.9 |
| 1 −2 0 | 2.6335 | 34.01 | 2 | 98.8 | 88.4 | 36.6 | 58.4 |
| 1 2 −1 | 2.6002 | 34.46 | 2 | 24.6 | 5.3 | 15.6 | 10.3 |
| 0 1 2 | 2.5980 | 34.49 | 2 | 28.2 | 7.0 | 5.9 | 1.5 |
| 1 0 2 | 2.5944 | 34.54 | 2 | 51.7 | 23.4 | 25.1 | 26.7 |
| 0 1 −3 | 2.5244 | 35.53 | 2 | 31.9 | 8.4 | 7.7 | 2.4 |
| 1 2 −2 | 2.4802 | 36.19 | 2 | 99.5 | 78.3 | 43.9 | 75.0 |
| −1 1 2 | 2.4330 | 36.92 | 2 | 18.0 | 2.5 | 7.8 | 2.3 |
| 1 −2 2 | 2.4247 | 37.05 | 2 | 45.2 | 15.3 | 11.2 | 4.7 |
| 0 2 1 | 2.4225 | 37.08 | 2 | 70.3 | 37.0 | 20.6 | 15.8 |
| 1 2 0 | 2.3942 | 37.54 | 2 | 52.8 | 20.4 | 15.1 | 8.3 |
| 1 1 −3 | 2.3352 | 38.52 | 2 | 9.8 | 0.7 | 13.8 | 6.6 |
| 0 2 −3 | 2.3286 | 38.63 | 2 | 54.6 | 20.5 | 6.4 | 1.4 |
| 0 0 3 | 2.3220 | 38.75 | 2 | 30.4 | 6.3 | 43.2 | 64.1 |
| 2 0 0 | 2.3005 | 39.13 | 2 | 85.8 | 49.1 | 32.8 | 36.3 |
| 2 0 −1 | 2.2901 | 39.31 | 2 | 12.3 | 1.0 | 36.6 | 44.8 |
| −1 2 1 | 2.2759 | 39.57 | 2 | 60.3 | 23.7 | 48.2 | 76.8 |
| 1 0 −3 | 2.2121 | 40.76 | 2 | 60.0 | 21.9 | 6.8 | 1.4 |
| 2 1 −1 | 2.1568 | 41.85 | 2 | 29.7 | 5.1 | 16.7 | 8.4 |
| 0 3 −1 | 2.1505 | 41.98 | 2 | 30.9 | 5.4 | 10.8 | 3.5 |
| 1 2 −3 | 2.1396 | 42.20 | 2 | 49.2 | 13.6 | 46.5 | 63.8 |
| 0 3 −2 | 2.1249 | 42.51 | 2 | 44.6 | 11.0 | 16.2 | 7.6 |
| 1 1 2 | 2.1230 | 42.55 | 2 | 8.9 | 0.4 | 16.5 | 8.0 |
| −2 1 1 | 2.1204 | 42.60 | 2 | 38.2 | 8.0 | 13.7 | 5.5 |
| 2 −1 1 | 2.1200 | 42.61 | 2 | 53.6 | 15.8 | 30.8 | 27.5 |
| 2 0 1 | 2.0921 | 43.21 | 2 | 41.6 | 9.2 | 35.5 | 35.7 |
| 2 1 0 | 2.0756 | 43.57 | 2 | 26.8 | 3.8 | 3.9 | 0.4 |
| 2 0 −2 | 2.0690 | 43.71 | 2 | 33.8 | 5.9 | 19.4 | 10.5 |
| 2 1 −2 | 2.0453 | 44.25 | 2 | 35.7 | 6.4 | 13.8 | 5.2 |
| 1 2 1 | 2.0318 | 44.56 | 2 | 6.7 | 0.2 | 10.9 | 3.2 |
| 1 −3 1 | 1.9992 | 45.33 | 2 | 16.5 | 1.3 | 31.6 | 25.9 |
| 0 3 0 | 1.9913 | 45.51 | 2 | 40.2 | 7.7 | 23.4 | 14.1 |
| 1 0 3 | 1.9572 | 46.35 | 2 | 87.1 | 34.5 | 44.9 | 50.4 |
| 1 −3 2 | 1.9429 | 46.72 | 2 | 26.1 | 3.0 | 8.0 | 1.6 |
| 0 3 −3 | 1.9318 | 47.00 | 2 | 20.5 | 1.9 | 26.8 | 17.5 |
| 0 1 3 | 1.9243 | 47.19 | 2 | 14.8 | 1.0 | 16.0 | 6.2 |
| 1 3 −2 | 1.9155 | 47.42 | 2 | 26.9 | 3.1 | 9.1 | 2.0 |
| 2 −2 1 | 1.9154 | 47.43 | 2 | 56.3 | 13.7 | 27.4 | 18.1 |
| 1 −3 0 | 1.9010 | 47.81 | 2 | 24.9 | 2.6 | 25.5 | 15.5 |
| 1 3 −1 | 1.9010 | 47.81 | 2 | 27.6 | 3.2 | 16.8 | 6.7 |
| −1 1 3 | 1.8852 | 48.23 | 2 | 37.5 | 5.9 | 3.4 | 0.3 |
| 0 1 −4 | 1.8821 | 48.32 | 2 | 7.6 | 0.2 | 13.7 | 4.4 |
| −1 2 2 | 1.8793 | 48.39 | 2 | 54.3 | 12.2 | 22.9 | 12.2 |
| −2 1 2 | 1.8758 | 48.49 | 2 | 29.5 | 3.6 | 16.8 | 6.6 |
| 2 1 1 | 1.8554 | 49.06 | 2 | 9.9 | 0.4 | 14.4 | 4.7 |
| 0 2 −4 | 1.8539 | 49.10 | 2 | 43.0 | 7.4 | 17.6 | 7.0 |
| 2 2 −1 | 1.8402 | 49.49 | 2 | 46.7 | 8.6 | 15.3 | 5.3 |
| 1 1 −4 | 1.8278 | 49.85 | 2 | 25.3 | 2.5 | 7.1 | 1.1 |
| 2 2 −2 | 1.8241 | 49.96 | 2 | 26.7 | 2.7 | 12.0 | 3.2 |
| 2 1 −3 | 1.8127 | 50.29 | 2 | 36.0 | 4.9 | 15.7 | 5.4 |
| 2 0 2 | 1.7984 | 50.72 | 2 | 56.2 | 11.7 | 21.1 | 9.6 |
| 1 3 −3 | 1.7973 | 50.75 | 2 | 33.7 | 4.2 | 19.5 | 8.2 |
| −2 2 1 | 1.7955 | 50.81 | 2 | 73.0 | 19.7 | 33.3 | 23.8 |
| 1 2 −4 | 1.7802 | 51.28 | 2 | 53.9 | 10.5 | 20.8 | 9.1 |
| 2 −2 2 | 1.7801 | 51.28 | 2 | 40.6 | 6.0 | 23.5 | 11.6 |
| 1 −3 3 | 1.7655 | 51.74 | 2 | 26.3 | 2.5 | 7.0 | 1.0 |
| 1 3 0 | 1.7619 | 51.85 | 2 | 37.8 | 5.0 | 23.5 | 11.5 |
| 0 3 1 | 1.7425 | 52.47 | 2 | 35.6 | 4.4 | 15.8 | 5.0 |
| 0 0 4 | 1.7415 | 52.50 | 2 | 54.9 | 10.4 | 26.1 | 13.8 |
| 2 2 0 | 1.7373 | 52.64 | 2 | 29.0 | 2.9 | 27.3 | 15.1 |
| 1 0 −4 | 1.7171 | 53.31 | 2 | 25.0 | 2.1 | 24.2 | 11.6 |
| 2 2 −3 | 1.6977 | 53.97 | 2 | 70.5 | 16.0 | 32.0 | 19.9 |
| 1 2 2 | 1.6874 | 54.32 | 2 | 49.3 | 7.7 | 22.4 | 9.7 |
| 1 1 3 | 1.6826 | 54.49 | 2 | 62.9 | 12.5 | 39.8 | 30.3 |
| 0 3 −4 | 1.6769 | 54.69 | 2 | 45.0 | 6.3 | 31.1 | 18.4 |
| 1 −1 4 | 1.6672 | 55.04 | 2 | 17.8 | 1.0 | 19.2 | 7.0 |
| 1 −2 4 | 1.6647 | 55.13 | 2 | 47.7 | 7.0 | 18.8 | 6.7 |
| 2 −3 1 | 1.6251 | 56.59 | 2 | 22.2 | 1.4 | 28.8 | 14.9 |
| 0 4 −2 | 1.6224 | 56.69 | 2 | 93.4 | 25.1 | 56.6 | 57.6 |
| 2 −1 3 | 1.6066 | 57.30 | 2 | 52.5 | 7.8 | 29.6 | 15.4 |
| 1 3 −4 | 1.6058 | 57.33 | 2 | 30.9 | 2.7 | 29.8 | 15.7 |
| 2 1 2 | 1.6012 | 57.51 | 2 | 39.9 | 4.5 | 15.5 | 4.2 |
| −2 2 2 | 1.5996 | 57.57 | 2 | 37.5 | 3.9 | 22.7 | 9.0 |
| 0 4 −1 | 1.5941 | 57.79 | 2 | 49.7 | 6.8 | 35.1 | 21.4 |
| 2 −3 0 | 1.5896 | 57.97 | 2 | 27.1 | 2.0 | 13.5 | 3.2 |
| 2 −2 3 | 1.5815 | 58.29 | 2 | 49.8 | 6.7 | 18.6 | 6.0 |
| 2 −3 2 | 1.5756 | 58.54 | 2 | 37.0 | 3.7 | 9.0 | 1.4 |
| 2 2 1 | 1.5645 | 58.99 | 2 | 61.1 | 9.8 | 26.0 | 11.4 |
| 0 2 3 | 1.5605 | 59.16 | 2 | 79.4 | 16.5 | 46.2 | 36.0 |
| 1 −4 2 | 1.5508 | 59.56 | 2 | 17.3 | 0.8 | 13.6 | 3.1 |
| 3 0 −1 | 1.5478 | 59.69 | 2 | 45.4 | 5.3 | 19.2 | 6.1 |
| 1 −3 4 | 1.5468 | 59.74 | 2 | 8.5 | 0.2 | 20.7 | 7.1 |
| 1 −4 1 | 1.5432 | 59.89 | 2 | 42.1 | 4.5 | 12.7 | 2.7 |
| 3 −1 0 | 1.5241 | 60.72 | 2 | 15.2 | 0.6 | 13.2 | 2.8 |
| 2 0 3 | 1.5230 | 60.77 | 2 | 21.4 | 1.1 | 24.7 | 9.9 |
| 2 3 −1 | 1.5220 | 60.81 | 2 | 36.1 | 3.2 | 20.5 | 6.8 |
| 2 2 −4 | 1.5169 | 61.04 | 2 | 41.5 | 4.2 | 22.2 | 7.9 |
| 1 4 −2 | 1.5101 | 61.34 | 2 | 15.9 | 0.6 | 12.6 | 2.5 |
| 0 2 −5 | 1.5098 | 61.36 | 2 | 58.3 | 8.2 | 29.5 | 13.9 |
| −3 1 1 | 1.5048 | 61.58 | 2 | 28.6 | 2.0 | 14.8 | 3.5 |
| 2 0 −4 | 1.5023 | 61.69 | 2 | 58.7 | 8.2 | 38.2 | 23.1 |
| 2 3 −3 | 1.4980 | 61.89 | 2 | 19.0 | 0.9 | 18.2 | 5.2 |
| 0 4 0 | 1.4935 | 62.10 | 2 | 46.5 | 5.1 | 17.0 | 4.5 |
| 0 1 −5 | 1.4925 | 62.14 | 2 | 69.3 | 11.3 | 45.0 | 31.7 |
| 3 1 −1 | 1.4919 | 62.17 | 2 | 49.2 | 5.7 | 36.6 | 20.9 |
| 3 0 −2 | 1.4892 | 62.30 | 2 | 37.4 | 3.3 | 18.9 | 5.5 |
| 1 −4 3 | 1.4860 | 62.45 | 2 | 52.3 | 6.3 | 31.0 | 14.9 |
| −1 3 2 | 1.4851 | 62.49 | 2 | 24.6 | 1.4 | 37.9 | 22.3 |
| 1 2 −5 | 1.4844 | 62.52 | 2 | 23.6 | 1.3 | 26.5 | 10.9 |
| −2 3 1 | 1.4841 | 62.53 | 2 | 34.8 | 2.8 | 17.8 | 4.9 |
| 1 4 −3 | 1.4797 | 62.74 | 2 | 39.1 | 3.5 | 7.9 | 1.0 |
| 3 −1 1 | 1.4735 | 63.04 | 2 | 26.6 | 1.6 | 33.7 | 17.4 |
| 1 4 −1 | 1.4719 | 63.11 | 2 | 46.8 | 5.0 | 22.0 | 7.4 |
| 2 −3 3 | 1.4615 | 63.62 | 2 | 20.6 | 0.9 | 16.9 | 4.3 |
| 3 1 0 | 1.4496 | 64.20 | 2 | 30.7 | 2.1 | 24.5 | 8.9 |
| 0 4 −4 | 1.4489 | 64.23 | 2 | 51.6 | 5.8 | 19.5 | 5.7 |
| 3 −2 0 | 1.4259 | 65.40 | 2 | 80.0 | 13.4 | 54.5 | 43.2 |
| 1 2 3 | 1.4122 | 66.11 | 2 | 19.7 | 0.8 | 13.9 | 2.8 |
| 1 3 −5 | 1.4041 | 66.54 | 2 | 53.6 | 5.8 | 23.0 | 7.5 |
| −2 2 3 | 1.3966 | 66.95 | 2 | 65.1 | 8.5 | 29.5 | 12.2 |
| 2 3 −4 | 1.3942 | 67.08 | 2 | 21.2 | 0.9 | 28.3 | 11.2 |
| 1 0 −5 | 1.3932 | 67.13 | 2 | 44.8 | 4.0 | 8.0 | 0.9 |
| 1 −2 5 | 1.3893 | 67.34 | 2 | 18.1 | 0.6 | 15.4 | 3.3 |
| −3 2 1 | 1.3843 | 67.62 | 2 | 11.4 | 0.3 | 16.3 | 3.7 |
| 2 −2 4 | 1.3798 | 67.87 | 2 | 41.0 | 3.3 | 28.4 | 11.1 |
| 3 0 −3 | 1.3794 | 67.90 | 2 | 58.5 | 6.6 | 21.2 | 6.2 |
| 1 1 4 | 1.3791 | 67.91 | 2 | 30.5 | 1.8 | 28.5 | 11.2 |
| 1 4 0 | 1.3790 | 67.92 | 2 | 25.5 | 1.3 | 19.7 | 5.3 |
| 2 1 3 | 1.3725 | 68.28 | 2 | 25.0 | 1.2 | 24.7 | 8.4 |
| 1 −4 4 | 1.3722 | 68.30 | 2 | 37.8 | 2.7 | 14.7 | 3.0 |
| 2 −1 4 | 1.3714 | 68.35 | 2 | 10.1 | 0.2 | 15.4 | 3.2 |
| 3 −1 2 | 1.3712 | 68.36 | 2 | 40.9 | 3.2 | 21.9 | 6.5 |
| 3 2 −2 | 1.3698 | 68.44 | 2 | 82.8 | 13.1 | 60.9 | 50.6 |
| 1 −1 5 | 1.3661 | 68.65 | 2 | 26.1 | 1.3 | 27.0 | 9.9 |
| 3 2 −1 | 1.3644 | 68.75 | 2 | 32.4 | 2.0 | 23.6 | 7.5 |
| 2 −4 1 | 1.3598 | 69.01 | 2 | 31.0 | 1.8 | 21.7 | 6.4 |
| 0 4 1 | 1.3554 | 69.27 | 2 | 11.6 | 0.2 | 14.4 | 2.8 |
| 2 −4 2 | 1.3532 | 69.40 | 2 | 53.7 | 5.3 | 17.0 | 3.9 |
| −1 4 1 | 1.3461 | 69.81 | 2 | 63.3 | 7.3 | 26.6 | 9.4 |

### Limits

As a test, six supercells were drawn from the harmonic phonons' own distribution of displacements, with zero-point motion. This is the rms force that the harmonic constants miss in them, as a share of the whole, at the first of 100, 300 and 600 K where it passes 40%. The test's supercell is smaller than the phonons', and has harmonic constants of its own. A large share need not shift an element's mean frequency much.

| T (K) | All atoms of S13 | B | O | P | Zn |
| --- | --- | --- | --- | --- | --- |
| 600 | 27% | 25% | 28% | 21% | 47% |

Texture, absorption, anomalous scattering and diffuse scattering are left out. Neutrons are strongly absorbed by natural B, and that absorption is left out. For Zn in S13 47% of the rms force isn't harmonic at 600 K, so that element's motion is rough from there. No separate long-range electric term is added to the phonons, so the splitting of longitudinal from transverse optical modes is missing at Γ and rough near it.

## Local structure and the atoms' vibrations of polymorph S13

The phonons here are calculated in the learned interatomic potential that was used for the structure search.

Total scattering and X-ray absorption fine structure see distances between atoms, blurred by vibration. Neighbours tend to move together, so the blur is less than their separate motions would give. For two atoms joined by the unit vector d, the mean square relative displacement is σ² = d·U₁·d + d·U₂·d − 2⟨(d·u₁)(d·u₂)⟩, where U is an atom's own mean square displacement and the last term is summed over all the phonons with their phases.

### Polymorph S13

The phonons are the learned potential's, from a supercell of 3230 atoms and a mesh of 12×10×8 wave vectors. Distances are those of its static structure, with no thermal expansion.

#### Near contacts

Each row is a set of contacts that symmetry makes equal, in the first shell of its two elements. Two elements are listed if their shortest distance is within 1.25 times the larger of their nearest-neighbour distances. A shell ends at the widest gap in their distances that begins within 1.35 times the shortest. σ² is in Å². The last column is the share of the two atoms' separate motion at 300 K that their moving together removes.

| Pair | Length (Å) | In the primitive cell | σ² at 20 K | σ² at 100 K | σ² at 200 K | σ² at 300 K | σ² at 450 K | σ² at 600 K | Correlation |
| --- | --- | --- | --- | --- | --- | --- | --- | --- | --- |
| B–O | 1.445 | 1 | 0.0026 | 0.0026 | 0.0026 | 0.0027 | 0.0030 | 0.0033 | 77% |
| B–O | 1.455 | 1 | 0.0027 | 0.0027 | 0.0028 | 0.0029 | 0.0032 | 0.0036 | 72% |
| B–O | 1.469 | 1 | 0.0028 | 0.0028 | 0.0029 | 0.0030 | 0.0033 | 0.0037 | 70% |
| B–O | 1.504 | 1 | 0.0030 | 0.0031 | 0.0031 | 0.0033 | 0.0037 | 0.0043 | 75% |
| P–O | 1.486 | 1 | 0.0013 | 0.0013 | 0.0013 | 0.0014 | 0.0014 | 0.0015 | 88% |
| P–O | 1.506 | 1 | 0.0014 | 0.0014 | 0.0014 | 0.0015 | 0.0015 | 0.0017 | 88% |
| P–O | 1.507 | 1 | 0.0014 | 0.0014 | 0.0014 | 0.0015 | 0.0016 | 0.0017 | 82% |
| P–O | 1.515 | 1 | 0.0015 | 0.0015 | 0.0015 | 0.0015 | 0.0016 | 0.0017 | 86% |
| P–O | 1.521 | 1 | 0.0015 | 0.0015 | 0.0015 | 0.0015 | 0.0016 | 0.0018 | 84% |
| P–O | 1.532 | 1 | 0.0015 | 0.0015 | 0.0016 | 0.0016 | 0.0017 | 0.0019 | 87% |
| P–O | 1.535 | 1 | 0.0015 | 0.0016 | 0.0016 | 0.0016 | 0.0017 | 0.0019 | 85% |
| P–O | 1.544 | 1 | 0.0016 | 0.0016 | 0.0016 | 0.0016 | 0.0018 | 0.0019 | 85% |
| P–O | 1.551 | 1 | 0.0016 | 0.0016 | 0.0016 | 0.0017 | 0.0018 | 0.0020 | 85% |
| P–O | 1.572 | 1 | 0.0017 | 0.0017 | 0.0017 | 0.0018 | 0.0020 | 0.0022 | 84% |
| P–O | 1.584 | 1 | 0.0017 | 0.0018 | 0.0018 | 0.0019 | 0.0022 | 0.0025 | 81% |
| P–O | 1.593 | 1 | 0.0018 | 0.0018 | 0.0018 | 0.0019 | 0.0021 | 0.0024 | 80% |
| Zn–O | 1.918 | 1 | 0.0024 | 0.0024 | 0.0027 | 0.0032 | 0.0042 | 0.0052 | 75% |
| Zn–O | 1.967 | 1 | 0.0029 | 0.0030 | 0.0035 | 0.0043 | 0.0056 | 0.0072 | 76% |
| Zn–O | 1.982 | 1 | 0.0029 | 0.0031 | 0.0037 | 0.0046 | 0.0062 | 0.0079 | 74% |
| Zn–O | 2.011 | 1 | 0.0032 | 0.0035 | 0.0043 | 0.0054 | 0.0074 | 0.0095 | 63% |
| Zn–O | 2.027 | 1 | 0.0033 | 0.0035 | 0.0044 | 0.0057 | 0.0078 | 0.0100 | 59% |
| Zn–O | 2.030 | 1 | 0.0031 | 0.0034 | 0.0043 | 0.0055 | 0.0075 | 0.0097 | 57% |
| Zn–O | 2.048 | 1 | 0.0033 | 0.0036 | 0.0046 | 0.0060 | 0.0082 | 0.0106 | 60% |
| Zn–O | 2.073 | 1 | 0.0035 | 0.0038 | 0.0050 | 0.0064 | 0.0089 | 0.0115 | 56% |
| Zn–O | 2.082 | 1 | 0.0038 | 0.0041 | 0.0053 | 0.0069 | 0.0095 | 0.0123 | 52% |
| Zn–O | 2.118 | 1 | 0.0043 | 0.0050 | 0.0068 | 0.0091 | 0.0129 | 0.0168 | 38% |
| Zn–O | 2.139 | 1 | 0.0042 | 0.0049 | 0.0071 | 0.0096 | 0.0137 | 0.0179 | 48% |
| Zn–O | 2.142 | 1 | 0.0044 | 0.0056 | 0.0082 | 0.0113 | 0.0162 | 0.0213 | 47% |
| Zn–O | 2.155 | 1 | 0.0040 | 0.0047 | 0.0066 | 0.0089 | 0.0126 | 0.0164 | 45% |
| Zn–O | 2.170 | 1 | 0.0045 | 0.0055 | 0.0080 | 0.0109 | 0.0156 | 0.0204 | 30% |
| Zn–O | 2.288 | 1 | 0.0057 | 0.0083 | 0.0135 | 0.0191 | 0.0279 | 0.0368 | 7% |
| Zn–O | 2.332 | 1 | 0.0058 | 0.0083 | 0.0135 | 0.0192 | 0.0280 | 0.0370 | 2% |
| Zn–O | 2.465 | 1 | 0.0046 | 0.0060 | 0.0092 | 0.0128 | 0.0185 | 0.0243 | 17% |

Where a shell is narrow, a measurement sees its thermal σ² and the static variance of its lengths added together. By kind, and split at any gap of over 0.2 Å, these are:

| Pair | Contacts in the primitive cell | Mean length (Å) | Static variance (Å²) | Thermal σ² at 20 K (Å²) | At 300 K | Range of lengths (Å) | Range of σ² at 300 K |
| --- | --- | --- | --- | --- | --- | --- | --- |
| B–O | 4 | 1.468 | 0.0005 | 0.0028 | 0.0030 | 1.445 to 1.504 | 0.0027 to 0.0033 |
| P–O | 12 | 1.537 | 0.0010 | 0.0015 | 0.0016 | 1.486 to 1.593 | 0.0014 to 0.0019 |
| Zn–O | 17 | 2.115 | 0.0186 | 0.0039 | 0.0088 | 1.918 to 2.465 | 0.0032 to 0.0192 |

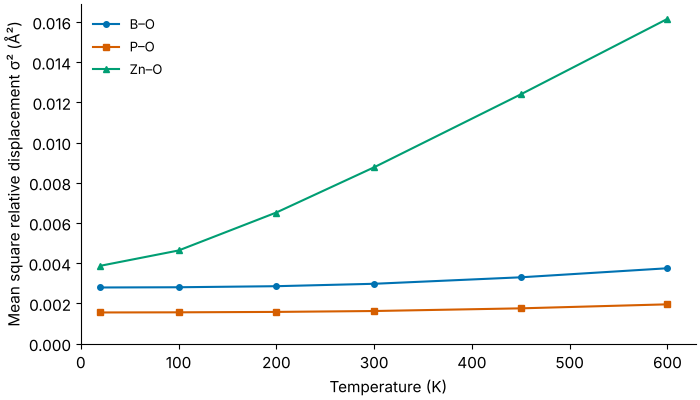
The mean σ² of each kind of near contact in S13. A stiff bond has a small value that rises slowly.

#### Pair distribution

Every pair within 13.5 Å adds a Gaussian of variance σ² at its distance. With ρᵢⱼ(r) the pairs of two elements per Å and per atom, each counted from both of its atoms, ρ the atoms per Å³ and w an element's weight, G(r) = Σ wᵢ·wⱼ·ρᵢⱼ(r)/(⟨w⟩²·r) − 4πr·ρ. Here ρ = 1/11.005. For X-rays w is taken as the atomic number, and for neutrons it is the natural element's scattering length in pymatgen's table. At 300 K, in 1/Å²:

| r (Å) | X-rays | neutrons |
| --- | --- | --- |
| 1.20 | −1.37 | −1.37 |
| 1.30 | −1.48 | −1.46 |
| 1.40 | −1.23 | −0.46 |
| 1.50 | 2.93 | 4.89 |
| 1.60 | 0.37 | 0.91 |
| 1.70 | −1.90 | −1.89 |
| 1.80 | −1.92 | −1.96 |
| 1.90 | −0.43 | −1.01 |
| 2.00 | 1.55 | 0.26 |
| 2.10 | 1.10 | −0.08 |
| 2.20 | −0.55 | −1.19 |
| 2.30 | −1.35 | −1.16 |
| 2.40 | −0.85 | 0.97 |
| 2.50 | −0.70 | 1.85 |
| 2.60 | −1.34 | −0.04 |
| 2.70 | −1.10 | −0.81 |
| 2.80 | −1.12 | −0.78 |
| 2.90 | −0.88 | −0.49 |
| 3.00 | −0.30 | −0.23 |
| 3.10 | 1.97 | 0.69 |
| 3.20 | 2.62 | 1.28 |
| 3.30 | 1.33 | 0.66 |
| 3.40 | −0.11 | −0.61 |
| 3.50 | −0.87 | −1.08 |
| 3.60 | −0.36 | −0.62 |
| 3.70 | −0.20 | −0.46 |
| 3.80 | −0.36 | −0.25 |
| 3.90 | −0.14 | 0.17 |
| 4.00 | −0.34 | −0.06 |
| 4.10 | −0.70 | −0.44 |
| 4.20 | −1.03 | −0.83 |
| 4.30 | −0.44 | −0.45 |
| 4.40 | 0.69 | 0.50 |
| 4.50 | 1.62 | 1.17 |
| 4.60 | 1.81 | 1.28 |
| 4.70 | 0.70 | 0.48 |
| 4.80 | −0.53 | −0.24 |
| 4.90 | −0.94 | −0.28 |
| 5.00 | −0.68 | 0.26 |
| 5.10 | 0.21 | 1.06 |
| 5.20 | 1.29 | 1.58 |
| 5.30 | 1.55 | 1.28 |
| 5.40 | 0.93 | 0.30 |
| 5.50 | 0.86 | 0.20 |
| 5.60 | 1.11 | 0.60 |
| 5.70 | 0.57 | 0.00 |
| 5.80 | 0.01 | −0.74 |
| 5.90 | −0.09 | −0.80 |
| 6.00 | −0.47 | −0.90 |
| 6.10 | −1.21 | −1.12 |
| 6.20 | −1.73 | −1.17 |
| 6.30 | −1.61 | −0.88 |
| 6.40 | −0.80 | −0.32 |
| 6.50 | −0.17 | 0.19 |
| 6.60 | −0.28 | 0.25 |
| 6.70 | −0.56 | −0.07 |
| 6.80 | −0.88 | −0.33 |
| 6.90 | −1.09 | −0.36 |
| 7.00 | −1.01 | −0.35 |
| 7.10 | −0.77 | −0.42 |
| 7.20 | −0.60 | −0.68 |
| 7.30 | −0.35 | −0.58 |
| 7.40 | −0.11 | −0.32 |
| 7.50 | 0.21 | −0.08 |
| 7.60 | 0.66 | 0.41 |
| 7.70 | 1.02 | 0.92 |
| 7.80 | 1.47 | 1.33 |
| 7.90 | 1.23 | 1.05 |
| 8.00 | 0.59 | 0.38 |

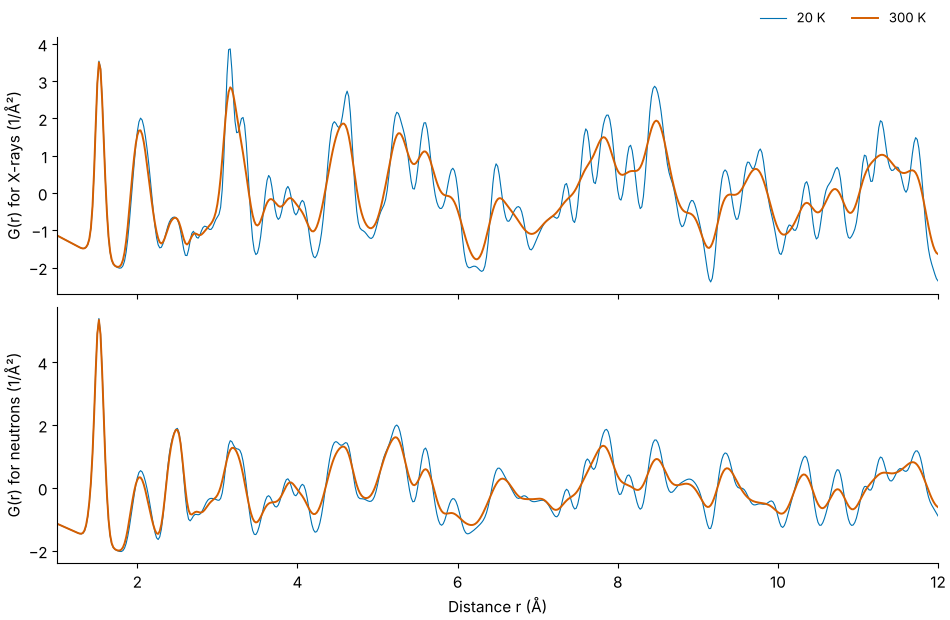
The reduced pair distribution function of S13 at 20 and 300 K, weighted for X-rays and for neutrons. The peaks' widths come from harmonic vibration alone, with no instrument's blur.

#### Kinetic energies and isotopes

An atom's kinetic energy K is half of its share of every mode's energy, and its mean force constant is its mass times its mean square angular frequency. K exceeds the classical 3kT/2 by an amount that, when hot, goes as the force constant over the mass, so among one element's sites the stiffest draws the heavy isotopes most. Modes too soft to count elsewhere are given their classical energy here. For a nominal isotope one unit heavier than the element's mean mass m, whether or not it has one, ln β = (K/kT − 3/2)/(m + 1), to first order in the mass. For the first site below at 300 K that is (83.986/25.852 − 1.5)/(10.81 + 1) = 148.07×10⁻³. Between two phases at equilibrium the difference of their 1000 ln β is the vibrational part of the fractionation, per thousand. In the heaviest elements the nucleus's size matters more.

| Element | Atoms | Nearest neighbour (Å) | K at 20 K (meV) | K at 300 K | K at 600 K | Force constant (N/m) | 1000 ln β at 300 K | At 600 K |
| --- | --- | --- | --- | --- | --- | --- | --- | --- |
| B | 1 | 1.445 | 79.422 | 83.986 | 104.938 | 511 | 148.07 | 44.84 |
| O | 1 | 1.532 | 50.367 | 61.618 | 90.846 | 361 | 51.97 | 15.12 |
| O | 1 | 1.455 | 54.903 | 65.412 | 93.249 | 428 | 60.61 | 17.85 |
| O | 1 | 1.504 | 54.949 | 64.601 | 92.503 | 404 | 58.76 | 17.01 |
| O | 1 | 1.521 | 48.970 | 61.561 | 91.052 | 370 | 51.84 | 15.36 |
| O | 1 | 1.515 | 49.689 | 61.825 | 91.190 | 374 | 52.44 | 15.51 |
| O | 1 | 1.551 | 50.187 | 61.586 | 90.759 | 357 | 51.90 | 15.02 |
| O | 1 | 1.535 | 49.364 | 61.555 | 90.928 | 365 | 51.83 | 15.21 |
| O | 1 | 1.507 | 49.721 | 62.081 | 91.442 | 383 | 53.03 | 15.80 |
| O | 1 | 1.445 | 56.219 | 66.404 | 93.918 | 448 | 62.86 | 18.62 |
| O | 1 | 1.486 | 50.826 | 63.713 | 92.746 | 425 | 56.74 | 17.28 |
| O | 1 | 1.469 | 54.751 | 65.452 | 93.357 | 433 | 60.70 | 17.98 |
| O | 1 | 1.506 | 49.437 | 62.271 | 91.583 | 387 | 53.46 | 15.96 |
| P | 1 | 1.506 | 61.236 | 71.281 | 97.298 | 1062 | 39.32 | 11.94 |
| P | 1 | 1.507 | 61.239 | 71.389 | 97.385 | 1067 | 39.45 | 11.99 |
| P | 1 | 1.486 | 61.626 | 71.646 | 97.595 | 1081 | 39.76 | 12.12 |
| Zn | 1 | 1.967 | 15.990 | 41.694 | 79.073 | 160 | 1.70 | 0.44 |
| Zn | 1 | 1.918 | 15.697 | 41.642 | 79.046 | 157 | 1.67 | 0.43 |
| Zn | 1 | 2.027 | 16.090 | 41.549 | 78.987 | 150 | 1.61 | 0.42 |

### Limits

As a test, six supercells were drawn from the harmonic phonons' own distribution of displacements, with zero-point motion. This is the rms force that the harmonic constants miss in them, as a share of the whole, at the first of 100, 300 and 600 K where it passes 40%. The test's supercell is smaller than the phonons', and has harmonic constants of its own. A large share need not shift an element's mean frequency much.

| T (K) | All atoms of S13 | B | O | P | Zn |
| --- | --- | --- | --- | --- | --- |
| 600 | 27% | 25% | 28% | 21% | 47% |

The motion is harmonic, so the peaks are symmetric. These values have no error bar of their own. For Zn in S13 47% of the rms force isn't harmonic at 600 K, so that element's motion is rough from there. No separate long-range electric term is added to the phonons, so the splitting of longitudinal from transverse optical modes is missing at Γ and rough near it. Neutrons are strongly absorbed by natural B, and that absorption is left out.

## Optical properties of Zn3BP3O12 in polymorph S13

It is one ordered structure, in space group P1.

#### Set-up

The cell has 19 atoms, and these vectors in Å, which fix the axes x, y and z and all fractional coordinates: a₁ = (4.6457, -0.0001, -0.0123); a₂ = (-0.2785, 6.4420, -0.0093); a₃ = (-0.9168, -2.9337, 6.9546). The ground state is that of r²SCAN+rVV10 in VASP, at 600 eV on a 5×4×4 mesh, with 126 valence electrons.

```
       N       E                     dE             d eps       ncg     rms          rms(c)
DAV:   1    -0.171243951121E+03   -0.17124E+03   -0.48706E+00 11776   0.308E+01    0.278E+00
DAV:   2    -0.171093783174E+03    0.15017E+00   -0.80115E-01 11032   0.314E+01    0.150E+00
DAV:   3    -0.171098291414E+03   -0.45082E-02   -0.14215E-01 13600   0.485E+00    0.105E+00
DAV:   4    -0.171098373149E+03   -0.81735E-04   -0.78631E-03 11720   0.107E+00    0.423E-01
DAV:   5    -0.171098131474E+03    0.24168E-03   -0.11785E-03 12864   0.452E-01    0.565E-02
DAV:   6    -0.171098164873E+03   -0.33399E-04   -0.46612E-04 13088   0.274E-01    0.319E-02
DAV:   7    -0.171098158796E+03    0.60769E-05   -0.20796E-05  6952   0.976E-02    0.138E-02
DAV:   8    -0.171098155756E+03    0.30404E-05   -0.97494E-06  5544   0.883E-02
   1 F= -.17109816E+03 E0= -.17109816E+03  d E =-.200129E-28
```

Its density was then held while many empty bands were found on other meshes. ε₂ is the sum of the squared dipoles of all the vertical transitions at each energy, integrated by tetrahedra, and ε₁ follows from it by the Kramers–Kronig relation. This treats electrons and holes as independent, so it has no excitons, no local fields and no transitions that need a phonon. These are the optical run's main settings.

```
ENCUT = 600
NBANDS = 137
ISMEAR = -5
SIGMA = 0.03
METAGGA = R2SCAN
LUSE_VDW = True
BPARAM = 11.95
CPARAM = 0.0093
ICHARG = 11
LOPTICS = True
OMEGAMAX = 120
NEDOS = 12001
CSHIFT = 1e-06
```

#### Convergence

On the 4×4×3 mesh VASP's real part begins with the static tensor:

```
  frequency dependent      REAL DIELECTRIC FUNCTION (independent particle, no local field effects) density-density
     E(ev)        X           Y           Z          XY          YZ          ZX
    0.000000    2.828817    2.862882    2.780248    0.021305    0.025089    0.018997
```

On the 6×5×4 mesh VASP's real part begins with the static tensor:

```
  frequency dependent      REAL DIELECTRIC FUNCTION (independent particle, no local field effects) density-density
     E(ev)        X           Y           Z          XY          YZ          ZX
    0.000000    2.836587    2.871376    2.788407    0.021471    0.025471    0.019239
```

| Mesh | Distinct points | Bands | Complete to (eV) | Least direct gap (eV) | ε₁(0) along x | Along y | Along z | Mean |
| --- | --- | --- | --- | --- | --- | --- | --- | --- |
| 4×4×3 | 26 | 140 | 28.51 | 4.801 | 2.829 | 2.863 | 2.780 | 2.824 |
| 6×5×4 | 62 | 144 | 29.47 | 4.801 | 2.837 | 2.871 | 2.788 | 2.832 |

A run is complete up to its top band's lowest level, measured from the valence top. VASP rounds the number of bands up to suit its processors, so two meshes can have unlike numbers. The finer mesh is the one used from here on. As a check, the static limit was also summed directly from the dipoles at the mesh's points, as ε = 1 + (8π e²/V) Σ w r²/ΔE, where r² is the squared dipole as a mean over x, y and z, with e² = 14.400 eV Å, V = 207.93 Å³ and w each point's weight with its spins. That gives 2.834, against 2.832 from VASP. Up to 26 eV, where both runs are complete, this sum is 2.759 on the coarser mesh and 2.759 on the finer. The table shows how this sum and the oscillator strengths build up with the transitions' energy.

| Up to (eV) | ε₁(0) so far | Electrons' worth of strength |
| --- | --- | --- |
| 5 | 1.000 | 0.00 |
| 6 | 1.007 | 0.04 |
| 7 | 1.056 | 0.35 |
| 8 | 1.154 | 1.20 |
| 9 | 1.264 | 2.39 |
| 10 | 1.418 | 4.51 |
| 11 | 1.603 | 7.59 |
| 12 | 1.794 | 11.39 |
| 14 | 2.074 | 18.49 |
| 16 | 2.297 | 26.04 |
| 18 | 2.479 | 33.93 |
| 20 | 2.599 | 40.45 |
| 22 | 2.676 | 45.54 |
| 24 | 2.726 | 49.51 |
| 26 | 2.759 | 52.58 |
| 28 | 2.784 | 55.27 |
| 30 | 2.804 | 57.83 |
| all | 2.834 | 62.91 |

A complete set of bands would give about the cell's 126 electrons, so 63 are missing, all in transitions above 29.47 eV. One electron's strength at the energy ΔE adds (4π e² ħ²/mV)/ΔE² = 6.63 eV²/ΔE² to the static permittivity. So the permittivity here is too low, by at most 63 × 6.63/29.47² = 0.48, and by less as far as those transitions lie higher.

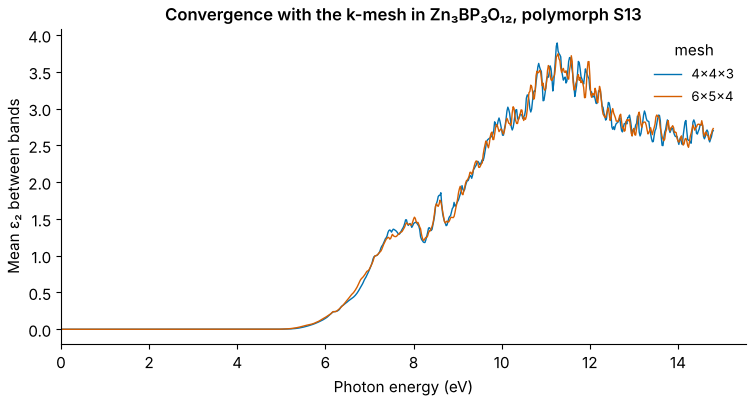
The mean ε₂ of transitions between bands on each k-mesh, as calculated, with no shift and no further smoothing.

#### The gap

The band edges were sought on the finer mesh and in a further run at the held density, at Γ and at the band edges' own points. These are VASP's levels in eV round the gap, where the edges and the least direct gap lie.

```
 k-point     2 :       0.4000    0.2500    0.0000
  band No.  band energies     occupation
     62       2.4828      2.00000
     63       2.8765      2.00000
     64       9.2737      0.00000
     65      10.0832      0.00000
 k-point     1 :       0.0000    0.0000    0.0000
  band No.  band energies     occupation
     62       2.3692      2.00000
     63       2.6725      2.00000
     64       7.4737      0.00000
     65       9.7762      0.00000
```

So r²SCAN+rVV10 has the valence top at (0.4, 0.25, 0) and the conduction bottom at Γ, and its gap is 7.4737 − 2.8765 = 4.597 eV. The least direct gap is 4.801 eV, at Γ.

A semilocal functional tends to make gaps too narrow, so the levels were calculated again in the hybrid HSE06. A gap needs fewer k-points than a spectrum does. It was run at 500 eV on a 3×3×2 mesh, with the band edges' own points added at no weight where the mesh lacks them. r²SCAN was run first with the same settings and no rVV10, to give the starting orbitals and a gap to compare with.

```
 k-point    11 :       0.4000    0.2500    0.0000
  band No.  band energies     occupation
     62       2.4951      2.00000
     63       2.8873      2.00000
     64       9.3242      0.00000
     65      10.1283      0.00000
 k-point     1 :       0.0000    0.0000    0.0000
  band No.  band energies     occupation
     62       2.3830      2.00000
     63       2.6827      2.00000
     64       7.5441      0.00000
     65       9.8145      0.00000
```

Its gap is 7.5441 − 2.8873 = 4.657 eV, and its least direct gap among these few points 4.861 eV. The hybrid then took these settings and cycles.

```
ENCUT = 500
NBANDS = 72
GGA = PE
LHFCALC = True
HFSCREEN = 0.20787
PRECFOCK = Fast
```

```
       N       E                     dE             d eps       ncg     rms          rms(c)
DAV:   1    -0.155924493672E+03   -0.15592E+03   -0.10305E+00  2888   0.623E+01    0.786E-01
DAV:   2    -0.155976788959E+03   -0.52295E-01   -0.49775E-01  2548   0.564E+00    0.104E+00
DAV:   3    -0.155973524728E+03    0.32642E-02   -0.23085E-02  2892   0.359E+00    0.881E-01
DAV:   4    -0.155972233074E+03    0.12917E-02   -0.10353E-02  2856   0.197E+00    0.658E-01
DAV:   5    -0.155972069661E+03    0.16341E-03   -0.10969E-03  1280   0.616E-01    0.494E-01
DAV:   6    -0.155971960746E+03    0.10891E-03   -0.73891E-04  1104   0.301E-01    0.371E-01
DAV:   7    -0.155971923560E+03    0.37186E-04   -0.57767E-04  1068   0.327E-01
   1 F= -.15597192E+03 E0= -.15597192E+03  d E =-.123985E-27
```

These are its levels at every point that was run.

```
 k-point     1 :       0.0000    0.0000    0.0000
  band No.  band energies     occupation
     62       1.4749      2.00000
     63       1.7238      2.00000
     64       7.9629      0.00000
     65      10.2973      0.00000
 k-point     2 :       0.3333    0.0000    0.0000
  band No.  band energies     occupation
     62       1.5821      2.00000
     63       1.7752      2.00000
     64       9.1849      0.00000
     65      10.5126      0.00000
 k-point     3 :       0.0000    0.3333    0.0000
  band No.  band energies     occupation
     62       1.4574      2.00000
     63       1.6786      2.00000
     64       8.7684      0.00000
     65      10.1929      0.00000
 k-point     4 :       0.3333    0.3333    0.0000
  band No.  band energies     occupation
     62       1.5207      2.00000
     63       1.9208      2.00000
     64       9.6922      0.00000
     65      10.5965      0.00000
 k-point     5 :      -0.3333    0.3333    0.0000
  band No.  band energies     occupation
     62       1.5840      2.00000
     63       1.8070      2.00000
     64       9.5026      0.00000
     65      10.5667      0.00000
 k-point     6 :       0.0000    0.0000    0.5000
  band No.  band energies     occupation
     62       1.4161      2.00000
     63       1.7826      2.00000
     64       9.0868      0.00000
     65       9.2597      0.00000
 k-point     7 :       0.3333    0.0000    0.5000
  band No.  band energies     occupation
     62       1.5486      2.00000
     63       1.7711      2.00000
     64       9.6823      0.00000
     65      10.3501      0.00000
 k-point     8 :       0.0000    0.3333    0.5000
  band No.  band energies     occupation
     62       1.4213      2.00000
     63       1.6256      2.00000
     64       9.1123      0.00000
     65       9.9561      0.00000
 k-point     9 :       0.3333    0.3333    0.5000
  band No.  band energies     occupation
     62       1.4905      2.00000
     63       1.8852      2.00000
     64       9.6427      0.00000
     65      10.6884      0.00000
 k-point    10 :      -0.3333    0.3333    0.5000
  band No.  band energies     occupation
     62       1.6368      2.00000
     63       1.7973      2.00000
     64       9.8554      0.00000
     65      10.3562      0.00000
 k-point    11 :       0.4000    0.2500    0.0000
  band No.  band energies     occupation
     62       1.5675      2.00000
     63       1.9453      2.00000
     64       9.8017      0.00000
     65      10.6299      0.00000
```

The valence top lies at (0.4, 0.25, 0) and the conduction bottom at Γ, so the gap is 7.9629 − 1.9453 = 6.018 eV. Among these points the least direct gap is 6.239 eV, at Γ. At the same settings the hybrid thus changes the gap by +1.361 eV. Those settings, with no rVV10, a lower cutoff and fewer points, take the gap from r²SCAN+rVV10's 4.597 to 4.657 eV, which no error bar here covers. Against the gap of the spectrum's own bands, HSE06's lies 6.0176 − 4.5972 = 1.4204 eV higher. Moving all their empty levels up by that puts their least direct gap at 4.801 + 1.420 = 6.22 eV.

For an error bar both were run again on a 2×2×2 mesh. First r²SCAN, then HSE06:

```
 k-point     9 :       0.4000    0.2500    0.0000
  band No.  band energies     occupation
     62       2.4972      2.00000
     63       2.8900      2.00000
     64       9.3252      0.00000
     65      10.1292      0.00000
 k-point     1 :       0.0000    0.0000    0.0000
  band No.  band energies     occupation
     62       2.3865      2.00000
     63       2.6833      2.00000
     64       7.5451      0.00000
     65       9.8155      0.00000
```

```
 k-point     9 :       0.4000    0.2500    0.0000
  band No.  band energies     occupation
     62       1.5671      2.00000
     63       1.9441      2.00000
     64       9.8027      0.00000
     65      10.6306      0.00000
 k-point     1 :       0.0000    0.0000    0.0000
  band No.  band energies     occupation
     62       1.4765      2.00000
     63       1.7231      2.00000
     64       7.9677      0.00000
     65      10.3001      0.00000
```

Here the gaps are 7.5451 − 2.8900 = 4.655 eV and 7.9677 − 1.9441 = 6.024 eV, so the hybrid's change is +1.369 eV. HSE06's gaps on the two meshes differ by |6.0176 − 6.0236| = 0.0060 eV.

Spin–orbit coupling was left out, since no p, d or f shell of arsenic or a heavier element makes up 5% of either band edge.

#### Which transitions are allowed

A transition's oscillator strength along an axis is f = ΔE |r|² / (ħ²/2m), with r the dipole between its two states, read from VASP's file WAVEDER. It is added up over degenerate levels, for one spin. ħ²/2m is 3.810 eV Å². Here and below, physical constants are CODATA's. V1 is the highest filled band and C1 the lowest empty one. Here a transition counts as allowed if f reaches 0.05 along some axis, as forbidden if it stays under 0.001, and as weak in between. These are the lowest at the points of the further run, among those from at most the 11 highest filled bands to at most the 7 lowest empty ones, with r²SCAN+rVV10's own energies.

At Γ:

| ΔE (eV) | From | To | r² along x, y, z (Å²) | f along x | f along y | f along z | Kind |
| --- | --- | --- | --- | --- | --- | --- | --- |
| 4.801 | V1 (O p 75% and Zn d 23%) | C1 (Zn s 48% and O s 38%) | 0.0006, 0.0013, 0.0157 | 0.0008 | 0.0016 | 0.0197 | weak |
| 5.104 | V2 (O p 90%) | C1 (Zn s 48% and O s 38%) | 0.0340, 0.0041, 0.0195 | 0.0456 | 0.0056 | 0.0262 | weak |
| 5.208 | V3 (O p 82% and Zn d 15%) | C1 (Zn s 48% and O s 38%) | 0.0497, 0.0016, 0.0283 | 0.0680 | 0.0022 | 0.0386 | allowed |
| 5.350 | V4 (O p 79% and Zn d 18%) | C1 (Zn s 48% and O s 38%) | 0.0070, 0.0227, 0.0057 | 0.0098 | 0.0319 | 0.0080 | weak |
| 5.584 | V5 (O p 87%) | C1 (Zn s 48% and O s 38%) | 0.0361, 0.0602, 0.0141 | 0.0530 | 0.0882 | 0.0206 | allowed |
| 5.738 | V6 (O p 87%) | C1 (Zn s 48% and O s 38%) | 0.0017, 0.0806, 0.0069 | 0.0026 | 0.1213 | 0.0104 | allowed |
| 5.846 | V7 (O p 92%) | C1 (Zn s 48% and O s 38%) | 0.0176, 0.0154, 0.0529 | 0.0271 | 0.0236 | 0.0811 | allowed |
| 5.891 | V8 (O p 77% and Zn d 19%) | C1 (Zn s 48% and O s 38%) | 0.0254, 0.0013, 0.1107 | 0.0393 | 0.0020 | 0.1712 | allowed |
| 6.192 | V9 (O p 87%) | C1 (Zn s 48% and O s 38%) | 0.0984, 0.0024, 0.0633 | 0.1599 | 0.0039 | 0.1029 | allowed |
| 6.261 | V10 (O p 76% and Zn d 18%) | C1 (Zn s 48% and O s 38%) | 0.2244, 0.0004, 0.2078 | 0.3688 | 0.0006 | 0.3416 | allowed |
| 6.336 | V11 (O p 75% and Zn d 21%) | C1 (Zn s 48% and O s 38%) | 0.0555, 0.0762, 0.2179 | 0.0922 | 0.1267 | 0.3624 | allowed |
| 7.104 | V1 (O p 75% and Zn d 23%) | C2 (Zn s 55%, O p 20% and O s 11%) | 0.0084, 0.0003, 0.0099 | 0.0157 | 0.0006 | 0.0184 | weak |

At (0.4, 0.25, 0):

| ΔE (eV) | From | To | r² along x, y, z (Å²) | f along x | f along y | f along z | Kind |
| --- | --- | --- | --- | --- | --- | --- | --- |
| 6.397 | V1 (O p 79% and Zn d 20%) | C1 (Zn s 52%, O p 24% and O s 14%) | 0.0065, 0.0047, 0.0011 | 0.0108 | 0.0080 | 0.0018 | weak |
| 6.791 | V2 (O p 83% and Zn d 15%) | C1 (Zn s 52%, O p 24% and O s 14%) | 0.0192, 0.0025, 0.0202 | 0.0342 | 0.0045 | 0.0361 | weak |
| 6.981 | V3 (O p 87% and Zn d 11%) | C1 (Zn s 52%, O p 24% and O s 14%) | 0.0032, 0.0003, 0.0014 | 0.0058 | 0.0006 | 0.0026 | weak |
| 7.137 | V4 (O p 86% and Zn d 11%) | C1 (Zn s 52%, O p 24% and O s 14%) | 0.0097, 0.0033, 0.0304 | 0.0181 | 0.0061 | 0.0570 | allowed |
| 7.207 | V1 (O p 79% and Zn d 20%) | C2 (Zn s 53%, O p 25% and O s 13%) | 0.0045, 0.0077, 0.0138 | 0.0085 | 0.0145 | 0.0260 | weak |
| 7.228 | V5 (O p 88% and Zn d 10%) | C1 (Zn s 52%, O p 24% and O s 14%) | 0.0083, 0.0004, 0.0013 | 0.0157 | 0.0008 | 0.0024 | weak |
| 7.393 | V6 (O p 86% and Zn d 11%) | C1 (Zn s 52%, O p 24% and O s 14%) | 0.0080, 0.0184, 0.0698 | 0.0155 | 0.0358 | 0.1354 | allowed |
| 7.600 | V2 (O p 83% and Zn d 15%) | C2 (Zn s 53%, O p 25% and O s 13%) | 0.0003, 0.0061, 0.0083 | 0.0007 | 0.0121 | 0.0166 | weak |
| 7.617 | V7 (O p 79% and Zn d 17%) | C1 (Zn s 52%, O p 24% and O s 14%) | 0.0108, 0.0036, 0.0154 | 0.0216 | 0.0072 | 0.0308 | weak |
| 7.705 | V8 (O p 83% and Zn d 14%) | C1 (Zn s 52%, O p 24% and O s 14%) | 0.0144, 0.0663, 0.0010 | 0.0292 | 0.1340 | 0.0020 | allowed |
| 7.737 | V1 (O p 79% and Zn d 20%) | C3 (Zn s 56% and O p 23%) | 0.0276, 0.0069, 0.0021 | 0.0560 | 0.0141 | 0.0042 | allowed |
| 7.790 | V3 (O p 87% and Zn d 11%) | C2 (Zn s 53%, O p 25% and O s 13%) | 0.0103, 0.0224, 0.0142 | 0.0210 | 0.0458 | 0.0290 | weak |

The lowest transition, at Γ, goes from O p 75% and Zn d 23% to Zn s 48% and O s 38%. It is weak, with f = 0.020 along z. The lowest allowed one at the points listed lies 0.407 eV higher, at Γ.

#### The spectrum

These are rows of VASP's imaginary part, every 0.1 eV and then every 0.5, on the 6×5×4 mesh, from just under the gap, before any shift.

```
  frequency dependent IMAGINARY DIELECTRIC FUNCTION (independent particle, no local field effects) density-density
     E(ev)      X         Y         Z        XY        YZ        ZX
    4.600000    0.000000    0.000000    0.000000    0.000000    0.000000    0.000000
    4.700000    0.000000    0.000000    0.000000    0.000000    0.000000    0.000000
    4.800000    0.000000    0.000000    0.000000    0.000000    0.000000    0.000000
    4.900000    0.000390    0.000187    0.000827   -0.000006   -0.000054    0.000083
    5.000000    0.001579    0.000755    0.003349   -0.000026   -0.000220    0.000335
    5.100000    0.003568    0.001706    0.007566   -0.000059   -0.000498    0.000758
    5.200000    0.007867    0.003460    0.013765   -0.000171   -0.000857    0.000709
    5.300000    0.019785    0.006837    0.022105   -0.000415   -0.000764   -0.002452
    5.400000    0.038564    0.011257    0.032906   -0.000462   -0.000425   -0.011092
    5.500000    0.064782    0.020963    0.049048   -0.001684    0.000420   -0.022753
    5.600000    0.081594    0.030194    0.062021   -0.001977    0.002960   -0.025994
    5.700000    0.097002    0.043140    0.075398   -0.002956    0.008100   -0.025191
    5.800000    0.121587    0.066692    0.097751   -0.005003    0.014803   -0.023176
    5.900000    0.152262    0.103849    0.128680   -0.010176    0.012390   -0.021686
    6.000000    0.186634    0.142192    0.158431   -0.008629    0.003100   -0.026789
    6.100000    0.230312    0.177453    0.196531   -0.002160   -0.007269   -0.036761
    6.200000    0.275979    0.199044    0.244296    0.001423   -0.001327   -0.049250
    6.300000    0.308524    0.217986    0.279628    0.006596    0.000237   -0.058221
    6.400000    0.376463    0.258074    0.347144    0.004986    0.007795   -0.027586
    6.500000    0.454814    0.304577    0.440222   -0.004763    0.011328    0.021673
    6.600000    0.524062    0.354766    0.548946   -0.013021    0.004949    0.056742
    6.700000    0.546538    0.452800    0.659414   -0.036090   -0.004081    0.056012
    6.800000    0.639206    0.604355    0.781940   -0.029048   -0.027965    0.049084
    6.900000    0.687804    0.694788    0.858590   -0.014443   -0.051757    0.072603
    7.000000    0.769466    0.780764    0.907124    0.004991   -0.055522    0.081124
    7.100000    0.939321    0.922904    1.033753    0.056938   -0.052103    0.098852
    7.200000    1.018225    0.998930    1.056377    0.076143   -0.046577    0.116449
    7.300000    1.081749    1.114593    1.157736    0.095792   -0.059291    0.122299
    7.400000    1.137629    1.247704    1.323363    0.118510   -0.112156    0.136461
    7.500000    1.190361    1.307965    1.300555    0.179453   -0.112571    0.069381
    7.600000    1.253333    1.299613    1.220498    0.221575   -0.053512    0.037186
    7.700000    1.335562    1.336660    1.287063    0.148196   -0.109702    0.035115
    7.800000    1.440221    1.388651    1.344776    0.122777   -0.099423    0.001960
    7.900000    1.476531    1.390406    1.417251    0.145175   -0.075934   -0.015062
    8.000000    1.572832    1.476049    1.439996    0.008390   -0.010763   -0.011844
    8.100000    1.461597    1.520000    1.363800   -0.045032   -0.016989   -0.045867
    8.200000    1.354573    1.226854    1.151127   -0.033034    0.023495   -0.124224
    8.300000    1.373395    1.235019    1.139528   -0.003135    0.045333   -0.033657
    8.400000    1.491547    1.337911    1.284780   -0.008549    0.129526    0.051732
    8.500000    1.759482    1.813214    1.461092    0.013215    0.118041    0.033644
    8.600000    1.894670    1.858713    1.547747    0.007732    0.136846    0.072194
    8.700000    1.441817    1.626978    1.322063    0.026403    0.180624    0.122611
    8.800000    1.436340    1.620948    1.316141    0.052119    0.226785    0.037694
    8.900000    1.528649    1.686930    1.333334    0.140348    0.220936    0.037163
    9.000000    1.779214    1.978648    1.555226    0.244105    0.198198    0.043493
    9.100000    1.845169    2.046738    1.631882    0.294577    0.274054   -0.042726
    9.200000    1.890871    2.391273    1.680612    0.426013    0.190677   -0.042865
    9.300000    1.972663    2.707472    1.735556    0.343719    0.157084   -0.074744
    9.400000    1.950518    2.893650    1.952952    0.170869    0.229514   -0.034697
    9.500000    1.881027    2.791659    1.933518    0.150329    0.240122    0.014926
    9.600000    2.119254    3.129765    2.090109    0.081734    0.174173    0.015531
    9.700000    2.338422    2.924901    2.101200    0.074944    0.205542   -0.104939
    9.800000    2.410519    3.175667    2.122547   -0.051523    0.148087   -0.194758
    9.900000    2.757604    3.290030    2.281810   -0.060268    0.235549   -0.214706
   10.000000    2.726221    3.083083    2.341083   -0.042296    0.114455   -0.198209
   10.100000    2.798999    3.034695    2.668871    0.039704    0.174624   -0.221186
   10.200000    2.790110    2.988299    2.539993    0.093668    0.167534   -0.078015
   10.300000    3.095374    3.005674    2.607803    0.039066    0.139269    0.024941
   10.400000    3.250128    2.802863    2.619853    0.012567    0.228874    0.119455
   10.500000    3.121095    2.772333    2.589309   -0.007187    0.259649    0.080141
   10.600000    3.436561    3.173418    2.722395   -0.004006    0.259581    0.157878
   10.700000    3.474425    3.426517    2.817777   -0.016207    0.324545    0.128509
   10.800000    3.869091    3.591255    3.002983   -0.092834    0.159278    0.146894
   10.900000    3.691424    3.446689    3.108644   -0.026991    0.303608    0.224831
   11.000000    3.639144    3.392958    2.781223    0.094541    0.247676    0.219031
   11.100000    3.613142    3.687392    3.055695    0.135042    0.314670    0.062647
   11.200000    3.785075    3.372729    3.185692    0.103037    0.252173    0.115666
   11.300000    3.975398    3.615056    3.412511    0.165001    0.179944    0.272318
   11.400000    3.815842    3.456377    3.315484    0.244333    0.234067    0.167081
   11.500000    3.452823    3.337047    3.510960    0.173022    0.091495    0.274620
   11.600000    3.732734    3.418808    3.703535    0.110033    0.242209    0.089861
   11.700000    3.563101    3.177837    3.370279    0.101759    0.032313   -0.035141
   11.800000    3.328554    3.335207    3.390249    0.043521    0.001182   -0.007783
   11.900000    3.027468    3.062739    3.326441    0.021996   -0.135955   -0.031267
   12.000000    3.372895    3.343771    3.721999   -0.144600   -0.332828    0.028601
   12.100000    3.075199    3.109095    3.302250   -0.191367   -0.118478    0.113119
   12.200000    3.162140    3.140894    3.219194   -0.121179   -0.043519    0.180119
   12.300000    2.833291    3.160736    2.790976   -0.051904   -0.075742    0.131676
   12.400000    2.891228    3.127325    2.925628   -0.090375   -0.053274    0.134554
   12.500000    2.851296    2.998262    3.051908    0.037958    0.095429    0.148540
   12.600000    2.650742    2.941980    2.865620   -0.220416   -0.093377    0.095228
   12.700000    2.743319    2.904062    3.158683   -0.079136   -0.197360    0.101795
   12.800000    2.534234    2.727653    2.819692   -0.127808    0.032968    0.210488
   12.900000    2.659267    2.936753    3.025585   -0.059775    0.039930    0.118822
   13.000000    2.456706    2.922316    2.811350   -0.019407    0.011084    0.069688
   13.100000    2.627054    3.105301    3.105704   -0.055460    0.070668    0.084528
   13.200000    2.521204    3.111886    2.769280   -0.072380    0.024660    0.026236
   13.300000    2.415776    2.987071    2.749982   -0.100760   -0.085038    0.077704
   13.400000    2.362240    2.906545    2.787621   -0.009964   -0.146402    0.096002
   13.500000    2.572904    3.274418    2.849704   -0.097789   -0.143332    0.084199
   13.600000    2.370590    3.060763    2.795798   -0.111792   -0.225973    0.200362
   13.700000    2.380959    2.651465    2.693717   -0.148353   -0.222834    0.274351
   13.800000    2.509554    2.935665    2.712532   -0.096940   -0.227214    0.281171
   13.900000    2.628555    2.993837    2.631525   -0.121104   -0.168729    0.221443
   14.000000    2.426874    2.775410    2.497601   -0.018619   -0.070363    0.236743
   14.100000    2.456011    2.712424    2.500257    0.049246   -0.070279    0.167064
   14.200000    2.522316    2.612329    2.564738    0.034998    0.091857    0.197358
   14.300000    2.775452    2.674521    2.509925    0.049575    0.057750    0.177267
   14.400000    2.615773    2.818798    2.804339    0.086365    0.044820    0.225743
   14.500000    2.669334    2.859574    2.817215   -0.019234    0.085216    0.250337
   14.600000    2.624428    2.579984    2.643569    0.023933    0.011651    0.192374
   14.700000    2.530289    2.646726    2.547108    0.090266   -0.091778    0.101668
   14.800000    2.718816    2.762655    2.734482   -0.021247    0.099798    0.179036
   15.000000    2.661815    2.621002    2.498253    0.059169    0.123342    0.138417
   15.500000    2.614655    2.470503    2.565871   -0.065439    0.047071   -0.098601
   16.000000    2.654715    2.512522    2.231044   -0.014749   -0.026198   -0.028847
   16.500000    2.501941    2.615482    2.496723   -0.133273    0.159337   -0.094930
   17.000000    2.365321    2.331972    2.349214    0.021054    0.060091   -0.014059
   17.500000    2.275747    2.233773    2.218234    0.012753   -0.071481   -0.010960
   18.000000    2.149294    2.218915    2.180662   -0.010057    0.007769   -0.024990
   18.500000    1.770746    2.018328    2.140613   -0.033024   -0.030919   -0.027163
   19.000000    1.781564    1.705300    1.964164   -0.036273   -0.047651   -0.152524
   19.500000    1.580067    1.561529    1.669268    0.083107   -0.108503   -0.133501
   20.000000    1.527086    1.370904    1.451092    0.091619   -0.050496   -0.127881
   20.500000    1.435649    1.255152    1.370294    0.079832    0.007236   -0.026073
   21.000000    1.252978    1.212539    1.264715    0.030924   -0.011180    0.011371
   21.500000    1.146114    1.146826    1.177897   -0.012180   -0.000845    0.011163
   22.000000    1.055895    0.950010    1.039882   -0.005045   -0.021041   -0.034517
   22.500000    0.940272    0.960318    1.002012    0.027256    0.040192   -0.006763
   23.000000    0.948816    0.853290    0.984299    0.014745    0.016513   -0.059656
   23.500000    0.878776    0.916373    0.879580   -0.024872    0.018228   -0.033938
```

Every transition under 30 eV was moved up by the 1.420 eV that brings the gap to HSE06's, with its dipole kept, and ε₁ was found again. That takes the mean static permittivity from 2.83 to 2.65, with principal values from 2.60 to 2.70.

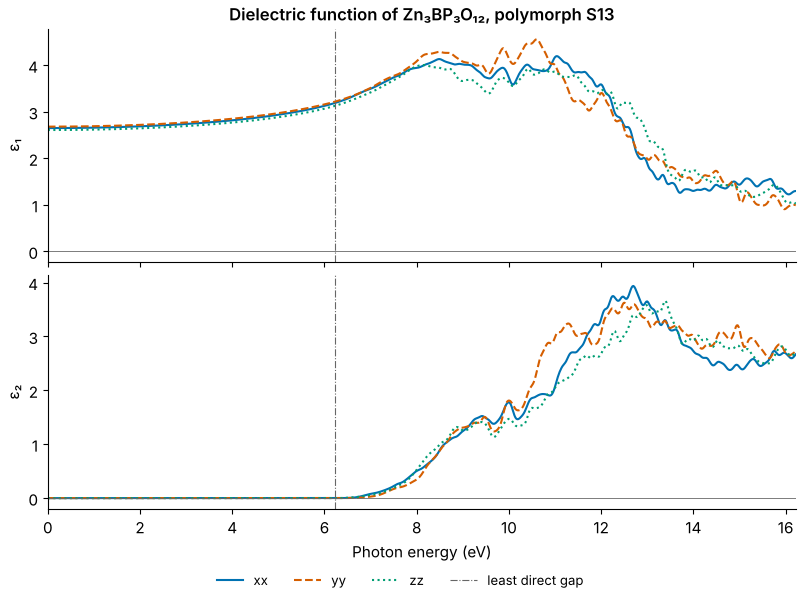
The real (top) and imaginary (bottom) diagonal parts of the dielectric tensor from independent transitions in r²SCAN+rVV10, moved up by 1.42 eV to HSE06's gap, smoothed by 0.05 eV.

The table gives the tensor that results, in the axes above, each value as a mean over 0.02 eV. The complex index is n + ik = √ε, the absorption coefficient is α = 4πk/λ, and the reflectance face on is |(√ε − 1)/(√ε + 1)|². In the table n, k and α are those of the mean of the tensor's diagonal, and R is the mean over its three principal polarisations.

| Energy (eV) | ε₁ xx | ε₁ yy | ε₁ zz | ε₁ xy | ε₁ xz | ε₁ yz | ε₂ xx | ε₂ yy | ε₂ zz | ε₂ xy | ε₂ xz | ε₂ yz | n | k | α (1/µm) | R (%) |
| --- | --- | --- | --- | --- | --- | --- | --- | --- | --- | --- | --- | --- | --- | --- | --- | --- |
| 0.0 | 2.65 | 2.68 | 2.61 | 0.02 | 0.02 | 0.02 | 0.00 | 0.00 | 0.00 | 0.00 | 0.00 | 0.00 | 1.627 | 0.000 | 0.00 | 5.7 |
| 0.5 | 2.65 | 2.68 | 2.61 | 0.02 | 0.02 | 0.02 | 0.00 | 0.00 | 0.00 | 0.00 | 0.00 | 0.00 | 1.628 | 0.000 | 0.00 | 5.7 |
| 1.0 | 2.66 | 2.69 | 2.62 | 0.02 | 0.02 | 0.02 | 0.00 | 0.00 | 0.00 | 0.00 | 0.00 | 0.00 | 1.630 | 0.000 | 0.00 | 5.7 |
| 1.5 | 2.67 | 2.70 | 2.63 | 0.02 | 0.02 | 0.02 | 0.00 | 0.00 | 0.00 | 0.00 | 0.00 | 0.00 | 1.633 | 0.000 | 0.00 | 5.8 |
| 2.0 | 2.69 | 2.72 | 2.64 | 0.02 | 0.02 | 0.02 | 0.00 | 0.00 | 0.00 | 0.00 | 0.00 | 0.00 | 1.638 | 0.000 | 0.00 | 5.9 |
| 2.5 | 2.71 | 2.74 | 2.67 | 0.02 | 0.02 | 0.02 | 0.00 | 0.00 | 0.00 | 0.00 | 0.00 | 0.00 | 1.645 | 0.000 | 0.00 | 5.9 |
| 3.0 | 2.74 | 2.77 | 2.69 | 0.02 | 0.02 | 0.02 | 0.00 | 0.00 | 0.00 | 0.00 | 0.00 | 0.00 | 1.654 | 0.000 | 0.00 | 6.1 |
| 3.5 | 2.77 | 2.81 | 2.73 | 0.02 | 0.02 | 0.02 | 0.00 | 0.00 | 0.00 | 0.00 | 0.00 | 0.00 | 1.664 | 0.000 | 0.00 | 6.2 |
| 4.0 | 2.82 | 2.85 | 2.77 | 0.02 | 0.02 | 0.03 | 0.00 | 0.00 | 0.00 | 0.00 | 0.00 | 0.00 | 1.677 | 0.000 | 0.00 | 6.4 |
| 4.5 | 2.87 | 2.91 | 2.82 | 0.02 | 0.02 | 0.03 | 0.00 | 0.00 | 0.00 | 0.00 | 0.00 | 0.00 | 1.693 | 0.000 | 0.00 | 6.6 |
| 5.0 | 2.94 | 2.97 | 2.88 | 0.02 | 0.02 | 0.03 | 0.00 | 0.00 | 0.00 | 0.00 | 0.00 | 0.00 | 1.712 | 0.000 | 0.00 | 6.9 |
| 5.3 | 2.98 | 3.02 | 2.93 | 0.03 | 0.02 | 0.03 | 0.00 | 0.00 | 0.00 | 0.00 | 0.00 | 0.00 | 1.726 | 0.000 | 0.00 | 7.1 |
| 5.4 | 3.00 | 3.04 | 2.95 | 0.03 | 0.02 | 0.03 | 0.00 | 0.00 | 0.00 | 0.00 | 0.00 | 0.00 | 1.730 | 0.000 | 0.00 | 7.2 |
| 5.5 | 3.02 | 3.05 | 2.96 | 0.03 | 0.02 | 0.03 | 0.00 | 0.00 | 0.00 | 0.00 | 0.00 | 0.00 | 1.736 | 0.000 | 0.00 | 7.2 |
| 5.6 | 3.04 | 3.07 | 2.98 | 0.03 | 0.02 | 0.03 | 0.00 | 0.00 | 0.00 | 0.00 | 0.00 | 0.00 | 1.741 | 0.000 | 0.00 | 7.3 |
| 5.7 | 3.06 | 3.09 | 3.00 | 0.03 | 0.02 | 0.03 | 0.00 | 0.00 | 0.00 | 0.00 | 0.00 | 0.00 | 1.747 | 0.000 | 0.00 | 7.4 |
| 5.8 | 3.08 | 3.11 | 3.02 | 0.03 | 0.02 | 0.03 | 0.00 | 0.00 | 0.00 | 0.00 | 0.00 | 0.00 | 1.753 | 0.000 | 0.00 | 7.5 |
| 5.9 | 3.10 | 3.14 | 3.04 | 0.03 | 0.02 | 0.03 | 0.00 | 0.00 | 0.00 | 0.00 | 0.00 | 0.00 | 1.759 | 0.000 | 0.00 | 7.6 |
| 6.0 | 3.13 | 3.16 | 3.07 | 0.03 | 0.02 | 0.03 | 0.00 | 0.00 | 0.00 | 0.00 | 0.00 | 0.00 | 1.766 | 0.000 | 0.00 | 7.7 |
| 6.1 | 3.15 | 3.18 | 3.09 | 0.03 | 0.02 | 0.03 | 0.00 | 0.00 | 0.00 | 0.00 | 0.00 | 0.00 | 1.773 | 0.000 | 0.00 | 7.8 |
| 6.2 | 3.18 | 3.21 | 3.12 | 0.03 | 0.02 | 0.03 | 0.00 | 0.00 | 0.00 | 0.00 | 0.00 | 0.00 | 1.781 | 0.000 | 0.00 | 7.9 |
| 6.3 | 3.21 | 3.24 | 3.15 | 0.03 | 0.02 | 0.03 | 0.00 | 0.00 | 0.00 | 0.00 | 0.00 | 0.00 | 1.789 | 0.000 | 0.01 | 8.0 |
| 6.4 | 3.25 | 3.27 | 3.18 | 0.03 | 0.02 | 0.03 | 0.00 | 0.00 | 0.00 | 0.00 | 0.00 | 0.00 | 1.798 | 0.000 | 0.03 | 8.1 |
| 6.5 | 3.28 | 3.30 | 3.22 | 0.03 | 0.02 | 0.03 | 0.00 | 0.00 | 0.01 | 0.00 | 0.00 | 0.00 | 1.808 | 0.001 | 0.07 | 8.3 |
| 6.6 | 3.32 | 3.34 | 3.25 | 0.03 | 0.02 | 0.03 | 0.01 | 0.00 | 0.01 | 0.00 | 0.00 | 0.00 | 1.818 | 0.002 | 0.13 | 8.4 |
| 6.7 | 3.37 | 3.38 | 3.29 | 0.03 | 0.01 | 0.03 | 0.02 | 0.01 | 0.02 | 0.00 | 0.00 | 0.00 | 1.829 | 0.004 | 0.27 | 8.6 |
| 6.8 | 3.42 | 3.42 | 3.33 | 0.03 | 0.01 | 0.04 | 0.03 | 0.01 | 0.03 | 0.00 | -0.01 | 0.00 | 1.841 | 0.007 | 0.46 | 8.8 |
| 6.9 | 3.46 | 3.47 | 3.38 | 0.03 | 0.01 | 0.04 | 0.06 | 0.02 | 0.05 | 0.00 | -0.02 | 0.00 | 1.853 | 0.011 | 0.78 | 8.9 |
| 7.0 | 3.49 | 3.51 | 3.42 | 0.04 | 0.02 | 0.04 | 0.08 | 0.03 | 0.06 | 0.00 | -0.03 | 0.00 | 1.864 | 0.015 | 1.06 | 9.1 |
| 7.1 | 3.54 | 3.57 | 3.46 | 0.04 | 0.03 | 0.04 | 0.09 | 0.04 | 0.07 | 0.00 | -0.03 | 0.01 | 1.877 | 0.018 | 1.31 | 9.3 |
| 7.2 | 3.59 | 3.63 | 3.52 | 0.04 | 0.03 | 0.04 | 0.12 | 0.06 | 0.09 | 0.00 | -0.02 | 0.01 | 1.892 | 0.024 | 1.74 | 9.5 |
| 7.3 | 3.64 | 3.69 | 3.57 | 0.04 | 0.04 | 0.03 | 0.15 | 0.09 | 0.12 | -0.01 | -0.02 | 0.02 | 1.906 | 0.032 | 2.34 | 9.7 |
| 7.4 | 3.69 | 3.73 | 3.62 | 0.05 | 0.04 | 0.02 | 0.18 | 0.13 | 0.15 | -0.01 | -0.03 | 0.01 | 1.919 | 0.040 | 3.03 | 9.9 |
| 7.5 | 3.74 | 3.77 | 3.68 | 0.05 | 0.04 | 0.02 | 0.22 | 0.17 | 0.19 | 0.00 | -0.03 | -0.01 | 1.932 | 0.050 | 3.81 | 10.1 |
| 7.6 | 3.77 | 3.81 | 3.73 | 0.05 | 0.05 | 0.04 | 0.28 | 0.20 | 0.24 | 0.00 | -0.04 | 0.00 | 1.942 | 0.062 | 4.77 | 10.3 |
| 7.7 | 3.83 | 3.87 | 3.79 | 0.05 | 0.08 | 0.04 | 0.30 | 0.21 | 0.27 | 0.01 | -0.06 | 0.00 | 1.959 | 0.066 | 5.15 | 10.5 |
| 7.8 | 3.89 | 3.94 | 3.87 | 0.05 | 0.12 | 0.04 | 0.36 | 0.25 | 0.33 | 0.01 | -0.04 | 0.01 | 1.976 | 0.080 | 6.29 | 10.8 |
| 7.9 | 3.93 | 4.00 | 3.94 | 0.05 | 0.14 | 0.03 | 0.44 | 0.30 | 0.42 | 0.00 | 0.01 | 0.01 | 1.992 | 0.097 | 7.75 | 11.1 |
| 8.0 | 3.95 | 4.08 | 3.98 | 0.05 | 0.12 | 0.01 | 0.51 | 0.34 | 0.53 | -0.01 | 0.05 | 0.01 | 2.004 | 0.115 | 9.32 | 11.3 |
| 8.1 | 3.97 | 4.19 | 4.00 | 0.06 | 0.08 | 0.01 | 0.54 | 0.43 | 0.64 | -0.03 | 0.06 | 0.00 | 2.018 | 0.132 | 10.85 | 11.6 |
| 8.2 | 4.03 | 4.25 | 4.01 | 0.09 | 0.09 | -0.01 | 0.62 | 0.58 | 0.76 | -0.03 | 0.05 | -0.02 | 2.030 | 0.160 | 13.33 | 11.8 |
| 8.3 | 4.06 | 4.25 | 3.98 | 0.12 | 0.09 | 0.01 | 0.67 | 0.68 | 0.84 | -0.02 | 0.07 | -0.05 | 2.031 | 0.180 | 15.12 | 11.9 |
| 8.4 | 4.10 | 4.27 | 3.95 | 0.14 | 0.08 | 0.03 | 0.75 | 0.76 | 0.89 | 0.00 | 0.08 | -0.06 | 2.035 | 0.196 | 16.73 | 12.0 |
| 8.5 | 4.16 | 4.30 | 3.96 | 0.16 | 0.07 | 0.04 | 0.89 | 0.88 | 1.00 | 0.04 | 0.09 | -0.05 | 2.047 | 0.225 | 19.43 | 12.3 |
| 8.6 | 4.08 | 4.26 | 3.90 | 0.13 | 0.05 | 0.04 | 1.00 | 0.98 | 1.05 | 0.07 | 0.11 | -0.05 | 2.035 | 0.248 | 21.63 | 12.2 |
| 8.7 | 4.06 | 4.28 | 3.94 | 0.13 | 0.02 | 0.03 | 1.06 | 1.08 | 1.12 | 0.09 | 0.12 | -0.05 | 2.041 | 0.266 | 23.49 | 12.4 |
| 8.8 | 4.02 | 4.22 | 3.87 | 0.11 | -0.01 | 0.03 | 1.14 | 1.23 | 1.30 | 0.12 | 0.13 | -0.10 | 2.032 | 0.301 | 26.88 | 12.5 |
| 8.9 | 4.05 | 4.16 | 3.69 | 0.16 | -0.09 | 0.11 | 1.13 | 1.27 | 1.30 | 0.13 | 0.09 | -0.12 | 2.016 | 0.306 | 27.60 | 12.3 |
| 9.0 | 4.01 | 4.07 | 3.65 | 0.06 | -0.06 | 0.12 | 1.24 | 1.30 | 1.24 | 0.22 | 0.05 | -0.06 | 2.002 | 0.315 | 28.72 | 12.1 |
| 9.1 | 4.02 | 4.05 | 3.69 | -0.04 | -0.05 | 0.10 | 1.31 | 1.33 | 1.27 | 0.17 | 0.03 | -0.09 | 2.007 | 0.324 | 29.92 | 12.2 |
| 9.2 | 4.00 | 4.06 | 3.69 | -0.04 | -0.05 | 0.16 | 1.41 | 1.37 | 1.33 | 0.13 | 0.00 | -0.10 | 2.009 | 0.341 | 31.80 | 12.4 |
| 9.3 | 3.88 | 3.97 | 3.61 | -0.04 | -0.03 | 0.21 | 1.47 | 1.40 | 1.41 | 0.13 | -0.02 | -0.09 | 1.987 | 0.358 | 33.78 | 12.2 |
| 9.4 | 3.85 | 4.07 | 3.56 | -0.12 | -0.04 | 0.23 | 1.54 | 1.41 | 1.41 | 0.03 | 0.00 | -0.02 | 1.990 | 0.366 | 34.84 | 12.3 |
| 9.5 | 3.74 | 3.87 | 3.42 | -0.05 | -0.08 | 0.20 | 1.44 | 1.53 | 1.37 | -0.04 | -0.01 | 0.00 | 1.953 | 0.371 | 35.68 | 11.8 |
| 9.6 | 3.66 | 3.80 | 3.36 | 0.02 | 0.04 | 0.25 | 1.41 | 1.27 | 1.20 | -0.03 | -0.14 | 0.01 | 1.929 | 0.335 | 32.63 | 11.2 |
| 9.7 | 3.83 | 4.05 | 3.62 | 0.06 | 0.12 | 0.25 | 1.38 | 1.24 | 1.13 | -0.01 | -0.05 | 0.05 | 1.983 | 0.315 | 30.98 | 11.8 |
| 9.8 | 3.91 | 4.25 | 3.70 | 0.07 | 0.11 | 0.28 | 1.46 | 1.30 | 1.25 | -0.01 | 0.05 | 0.11 | 2.016 | 0.332 | 32.94 | 12.4 |
| 9.9 | 3.99 | 4.46 | 3.75 | 0.11 | 0.05 | 0.20 | 1.66 | 1.70 | 1.42 | 0.01 | 0.05 | 0.12 | 2.054 | 0.388 | 38.95 | 13.3 |
| 10.0 | 3.78 | 4.15 | 3.68 | 0.06 | 0.07 | 0.25 | 1.82 | 1.80 | 1.48 | 0.05 | 0.05 | 0.12 | 2.012 | 0.423 | 42.83 | 13.0 |
| 10.1 | 3.49 | 3.97 | 3.51 | 0.11 | 0.02 | 0.22 | 1.54 | 1.68 | 1.36 | 0.04 | 0.12 | 0.18 | 1.952 | 0.392 | 40.13 | 11.9 |
| 10.2 | 3.77 | 4.15 | 3.66 | 0.16 | -0.08 | 0.19 | 1.44 | 1.62 | 1.31 | 0.04 | 0.06 | 0.22 | 1.998 | 0.365 | 37.72 | 12.4 |
| 10.3 | 3.91 | 4.33 | 3.73 | 0.22 | -0.02 | 0.12 | 1.54 | 1.67 | 1.36 | 0.11 | 0.02 | 0.23 | 2.032 | 0.374 | 39.05 | 12.9 |
| 10.4 | 4.05 | 4.50 | 3.99 | 0.21 | -0.09 | 0.12 | 1.73 | 1.91 | 1.46 | 0.22 | 0.06 | 0.20 | 2.085 | 0.408 | 43.05 | 13.8 |
| 10.5 | 3.89 | 4.39 | 3.72 | 0.13 | -0.02 | 0.12 | 1.89 | 2.09 | 1.72 | 0.29 | -0.06 | 0.27 | 2.053 | 0.462 | 49.17 | 13.8 |
| 10.6 | 3.92 | 4.62 | 3.82 | 0.06 | -0.04 | 0.03 | 1.92 | 2.33 | 1.70 | 0.44 | -0.01 | 0.23 | 2.085 | 0.476 | 51.11 | 14.4 |
| 10.7 | 3.89 | 4.39 | 3.89 | -0.18 | -0.01 | 0.07 | 1.96 | 2.72 | 1.72 | 0.38 | -0.08 | 0.17 | 2.079 | 0.513 | 55.60 | 14.7 |
| 10.8 | 3.89 | 4.29 | 3.95 | -0.22 | 0.04 | 0.08 | 1.93 | 2.84 | 1.91 | 0.18 | -0.04 | 0.24 | 2.081 | 0.534 | 58.49 | 14.9 |
| 10.9 | 3.97 | 3.95 | 3.81 | -0.21 | 0.00 | 0.00 | 1.85 | 2.83 | 1.93 | 0.15 | 0.01 | 0.26 | 2.049 | 0.538 | 59.38 | 14.6 |
| 11.0 | 4.23 | 4.12 | 3.91 | -0.22 | -0.05 | 0.03 | 2.05 | 3.02 | 2.04 | 0.09 | 0.02 | 0.17 | 2.098 | 0.565 | 62.96 | 15.4 |
| 11.1 | 4.13 | 3.70 | 3.75 | -0.23 | -0.15 | 0.05 | 2.34 | 3.03 | 2.14 | 0.11 | -0.05 | 0.18 | 2.056 | 0.608 | 68.45 | 15.4 |
| 11.2 | 3.98 | 3.66 | 3.69 | -0.18 | -0.01 | 0.00 | 2.54 | 3.30 | 2.20 | -0.02 | -0.26 | 0.15 | 2.050 | 0.654 | 74.23 | 15.8 |
| 11.3 | 4.03 | 3.44 | 3.74 | -0.08 | 0.09 | 0.02 | 2.75 | 3.31 | 2.28 | -0.08 | -0.26 | 0.25 | 2.049 | 0.679 | 77.75 | 16.1 |
| 11.4 | 3.84 | 3.21 | 3.79 | -0.05 | 0.10 | -0.08 | 2.73 | 3.13 | 2.31 | -0.04 | -0.19 | 0.17 | 2.017 | 0.675 | 77.96 | 15.7 |
| 11.5 | 3.91 | 3.32 | 3.81 | 0.02 | 0.21 | 0.04 | 2.72 | 2.99 | 2.55 | -0.01 | -0.24 | 0.15 | 2.034 | 0.677 | 78.86 | 15.9 |
| 11.6 | 3.81 | 3.16 | 3.58 | -0.06 | 0.33 | 0.01 | 2.81 | 3.03 | 2.56 | 0.11 | -0.11 | 0.17 | 2.002 | 0.699 | 82.20 | 15.8 |
| 11.7 | 3.79 | 2.97 | 3.38 | -0.08 | 0.31 | 0.04 | 3.15 | 3.13 | 2.74 | 0.04 | 0.02 | 0.12 | 1.988 | 0.756 | 89.65 | 16.3 |
| 11.8 | 3.77 | 3.12 | 3.49 | -0.07 | 0.30 | 0.10 | 3.15 | 2.81 | 2.60 | 0.01 | 0.07 | 0.22 | 1.993 | 0.716 | 85.65 | 15.8 |
| 11.9 | 3.43 | 3.17 | 3.33 | -0.09 | 0.19 | 0.01 | 3.21 | 2.81 | 2.65 | 0.01 | 0.10 | 0.28 | 1.963 | 0.736 | 88.81 | 15.7 |
| 12.0 | 3.70 | 3.49 | 3.54 | -0.04 | 0.22 | -0.01 | 3.31 | 3.02 | 2.61 | -0.02 | 0.13 | 0.25 | 2.029 | 0.734 | 89.29 | 16.4 |
| 12.1 | 3.30 | 3.20 | 3.32 | -0.09 | 0.22 | -0.10 | 3.57 | 3.46 | 2.88 | 0.01 | 0.09 | 0.35 | 1.990 | 0.830 | 101.79 | 17.4 |
| 12.2 | 3.45 | 3.17 | 3.55 | -0.04 | 0.17 | -0.15 | 3.83 | 3.58 | 2.92 | -0.12 | 0.14 | 0.20 | 2.028 | 0.849 | 104.97 | 18.0 |
| 12.3 | 2.93 | 2.76 | 3.10 | 0.05 | 0.12 | 0.00 | 3.75 | 3.54 | 3.26 | -0.03 | 0.25 | 0.24 | 1.937 | 0.907 | 113.11 | 18.0 |
| 12.4 | 2.91 | 2.82 | 3.09 | 0.09 | 0.03 | -0.08 | 3.59 | 3.37 | 2.79 | 0.07 | 0.22 | 0.24 | 1.913 | 0.849 | 106.72 | 16.9 |
| 12.5 | 2.54 | 2.59 | 3.16 | 0.04 | -0.07 | -0.20 | 3.78 | 3.77 | 3.12 | 0.15 | 0.10 | 0.36 | 1.906 | 0.933 | 118.20 | 18.3 |
| 12.6 | 2.72 | 2.43 | 3.25 | -0.01 | 0.22 | -0.17 | 3.77 | 3.41 | 3.12 | 0.10 | 0.00 | 0.23 | 1.902 | 0.902 | 115.23 | 17.8 |
| 12.7 | 2.33 | 2.35 | 2.93 | 0.05 | 0.15 | -0.26 | 4.07 | 3.67 | 3.49 | 0.13 | 0.26 | 0.18 | 1.879 | 0.997 | 128.29 | 19.1 |
| 12.8 | 2.10 | 2.11 | 2.91 | -0.03 | -0.01 | -0.17 | 3.80 | 3.50 | 3.29 | 0.21 | 0.18 | 0.17 | 1.820 | 0.969 | 125.70 | 18.3 |
| 12.9 | 1.94 | 2.04 | 2.71 | -0.12 | 0.00 | -0.34 | 3.50 | 3.35 | 3.53 | 0.19 | 0.25 | 0.18 | 1.781 | 0.971 | 126.97 | 18.1 |
| 13.0 | 1.88 | 2.01 | 2.51 | -0.24 | -0.16 | -0.20 | 3.92 | 3.46 | 3.78 | 0.13 | 0.10 | 0.17 | 1.792 | 1.037 | 136.65 | 19.3 |
| 13.1 | 1.81 | 2.14 | 2.43 | -0.23 | -0.08 | -0.36 | 3.52 | 3.14 | 3.34 | 0.13 | -0.02 | 0.02 | 1.744 | 0.956 | 126.96 | 17.6 |
| 13.2 | 1.53 | 2.07 | 2.23 | -0.23 | 0.00 | -0.32 | 3.43 | 3.32 | 3.51 | 0.05 | 0.01 | 0.00 | 1.715 | 0.998 | 133.48 | 18.2 |
| 13.3 | 1.57 | 1.88 | 2.18 | -0.18 | 0.05 | -0.40 | 3.02 | 3.09 | 3.34 | 0.00 | -0.01 | -0.08 | 1.665 | 0.947 | 127.59 | 16.9 |
| 13.4 | 1.43 | 1.75 | 1.83 | -0.28 | 0.10 | -0.24 | 3.51 | 3.45 | 3.95 | -0.13 | 0.07 | -0.32 | 1.684 | 1.080 | 146.73 | 19.6 |
| 13.5 | 1.49 | 1.87 | 1.65 | -0.15 | 0.12 | 0.02 | 3.10 | 3.11 | 3.38 | -0.19 | 0.10 | -0.17 | 1.625 | 0.984 | 134.62 | 17.3 |
| 13.6 | 1.51 | 1.80 | 1.66 | 0.01 | 0.08 | -0.09 | 3.05 | 3.07 | 3.12 | -0.16 | 0.16 | -0.02 | 1.605 | 0.960 | 132.29 | 16.7 |
| 13.7 | 1.15 | 1.58 | 1.40 | -0.04 | 0.02 | -0.08 | 2.90 | 3.20 | 2.90 | -0.05 | 0.13 | -0.03 | 1.530 | 0.981 | 136.20 | 16.9 |
| 13.8 | 1.40 | 1.63 | 1.81 | -0.08 | 0.06 | -0.06 | 2.80 | 3.15 | 2.84 | -0.05 | 0.10 | -0.02 | 1.575 | 0.930 | 130.02 | 16.0 |
| 13.9 | 1.40 | 1.65 | 1.78 | -0.12 | 0.00 | -0.08 | 2.75 | 2.89 | 2.94 | 0.04 | 0.17 | 0.08 | 1.564 | 0.915 | 128.87 | 15.6 |
| 14.0 | 1.26 | 1.43 | 1.72 | -0.15 | 0.02 | -0.22 | 2.74 | 3.01 | 2.88 | -0.21 | 0.07 | -0.03 | 1.533 | 0.938 | 133.13 | 16.0 |
| 14.1 | 1.37 | 1.50 | 1.72 | 0.05 | 0.05 | -0.08 | 2.70 | 2.88 | 3.14 | -0.12 | 0.10 | -0.21 | 1.552 | 0.937 | 133.91 | 16.0 |
| 14.2 | 1.31 | 1.62 | 1.59 | -0.04 | 0.05 | 0.01 | 2.57 | 2.69 | 2.83 | -0.11 | 0.19 | 0.02 | 1.515 | 0.889 | 127.92 | 14.8 |
| 14.3 | 1.33 | 1.64 | 1.50 | 0.05 | -0.08 | -0.06 | 2.64 | 2.86 | 3.00 | -0.08 | 0.15 | 0.02 | 1.532 | 0.925 | 134.14 | 15.7 |
| 14.4 | 1.35 | 1.73 | 1.56 | 0.05 | -0.04 | -0.08 | 2.47 | 2.84 | 2.78 | -0.05 | 0.06 | 0.02 | 1.526 | 0.884 | 129.09 | 14.8 |
| 14.5 | 1.50 | 1.85 | 1.68 | -0.10 | -0.04 | -0.07 | 2.52 | 2.93 | 2.97 | 0.04 | 0.12 | 0.01 | 1.573 | 0.893 | 131.17 | 15.2 |
| 14.6 | 1.40 | 1.56 | 1.40 | -0.07 | -0.03 | -0.14 | 2.47 | 3.05 | 2.73 | -0.06 | 0.04 | 0.00 | 1.510 | 0.910 | 134.59 | 15.2 |
| 14.7 | 1.31 | 1.38 | 1.36 | -0.01 | 0.02 | -0.23 | 2.47 | 3.03 | 2.82 | -0.12 | 0.09 | -0.06 | 1.489 | 0.931 | 138.74 | 15.7 |
| 14.8 | 1.44 | 1.43 | 1.41 | 0.03 | 0.06 | -0.18 | 2.40 | 2.94 | 2.87 | -0.04 | 0.11 | -0.15 | 1.503 | 0.911 | 136.68 | 15.3 |
| 14.9 | 1.56 | 1.59 | 1.47 | -0.09 | 0.10 | -0.14 | 2.47 | 3.14 | 2.76 | -0.08 | 0.08 | -0.11 | 1.537 | 0.907 | 137.04 | 15.3 |
| 15.0 | 1.38 | 0.99 | 1.26 | -0.03 | 0.15 | -0.14 | 2.43 | 3.23 | 2.86 | -0.11 | 0.17 | -0.20 | 1.465 | 0.969 | 147.30 | 16.4 |
| 15.1 | 1.54 | 1.15 | 1.33 | 0.02 | 0.07 | -0.05 | 2.39 | 2.65 | 2.65 | -0.14 | 0.27 | -0.20 | 1.455 | 0.881 | 134.82 | 14.4 |
| 15.2 | 1.55 | 1.22 | 1.16 | 0.07 | -0.02 | 0.05 | 2.58 | 3.08 | 2.85 | -0.10 | 0.29 | -0.24 | 1.489 | 0.952 | 146.67 | 16.1 |
| 15.3 | 1.47 | 1.09 | 1.18 | 0.07 | -0.08 | 0.12 | 2.64 | 3.02 | 2.64 | -0.10 | 0.23 | -0.17 | 1.463 | 0.946 | 146.63 | 15.9 |
| 15.4 | 1.35 | 0.95 | 1.16 | 0.16 | -0.07 | 0.14 | 2.47 | 2.80 | 2.51 | -0.06 | 0.23 | -0.08 | 1.414 | 0.918 | 143.36 | 15.3 |
| 15.5 | 1.50 | 0.96 | 1.22 | 0.11 | -0.13 | 0.16 | 2.51 | 2.80 | 2.58 | 0.04 | 0.19 | -0.10 | 1.437 | 0.915 | 143.74 | 15.3 |
| 15.6 | 1.49 | 1.01 | 1.32 | 0.08 | -0.10 | 0.17 | 2.55 | 2.65 | 2.58 | 0.02 | 0.21 | 0.07 | 1.444 | 0.899 | 142.07 | 14.9 |
| 15.7 | 1.63 | 1.26 | 1.43 | 0.07 | -0.06 | 0.06 | 2.72 | 2.63 | 2.52 | 0.05 | 0.15 | 0.08 | 1.488 | 0.882 | 140.27 | 14.6 |
| 15.8 | 1.27 | 1.16 | 1.44 | 0.02 | -0.10 | 0.03 | 2.64 | 2.79 | 2.69 | 0.10 | 0.22 | 0.06 | 1.465 | 0.924 | 148.05 | 15.5 |
| 15.9 | 1.37 | 0.97 | 1.26 | -0.03 | -0.12 | 0.02 | 2.64 | 2.90 | 2.82 | 0.00 | 0.24 | 0.08 | 1.454 | 0.958 | 154.43 | 16.2 |
| 16.0 | 1.20 | 0.87 | 0.98 | 0.06 | -0.19 | -0.03 | 2.68 | 2.59 | 2.71 | -0.01 | 0.21 | 0.02 | 1.390 | 0.957 | 155.12 | 16.2 |
| 16.1 | 1.19 | 0.99 | 1.00 | 0.03 | -0.25 | 0.03 | 2.60 | 2.66 | 2.65 | 0.08 | 0.16 | -0.11 | 1.397 | 0.943 | 153.95 | 15.9 |
| 16.2 | 1.33 | 1.02 | 1.05 | -0.03 | -0.13 | 0.14 | 2.66 | 2.73 | 2.73 | -0.01 | 0.14 | 0.09 | 1.426 | 0.949 | 155.84 | 16.0 |
| 16.5 | 1.07 | 0.80 | 1.04 | -0.01 | -0.31 | -0.08 | 2.69 | 2.62 | 2.50 | 0.00 | 0.06 | 0.09 | 1.369 | 0.951 | 159.00 | 16.1 |
| 17.0 | 1.16 | 0.82 | 0.86 | 0.01 | -0.13 | 0.00 | 2.79 | 2.44 | 2.62 | -0.10 | -0.18 | 0.09 | 1.365 | 0.959 | 165.17 | 16.2 |
| 17.5 | 0.75 | 0.75 | 0.85 | 0.02 | -0.13 | 0.09 | 2.91 | 2.74 | 2.57 | 0.00 | -0.04 | 0.00 | 1.347 | 1.016 | 180.20 | 17.6 |
| 18.0 | 0.85 | 0.39 | 0.61 | 0.15 | -0.03 | -0.12 | 2.63 | 2.44 | 2.29 | -0.09 | -0.07 | 0.09 | 1.255 | 0.978 | 178.38 | 17.0 |
| 18.5 | 0.33 | 0.52 | 0.75 | 0.04 | -0.09 | -0.16 | 2.16 | 2.33 | 2.31 | 0.01 | -0.08 | 0.01 | 1.196 | 0.948 | 177.68 | 16.6 |
| 19.0 | 0.25 | 0.19 | 0.57 | -0.02 | -0.14 | -0.13 | 2.37 | 2.16 | 2.35 | 0.02 | -0.05 | -0.09 | 1.153 | 0.995 | 191.65 | 18.2 |
| 19.5 | -0.09 | -0.13 | 0.25 | -0.08 | -0.12 | -0.05 | 2.13 | 2.25 | 2.28 | 0.01 | -0.05 | 0.03 | 1.055 | 1.051 | 207.72 | 21.0 |
| 20.0 | 0.05 | -0.27 | -0.09 | 0.01 | -0.11 | -0.05 | 1.77 | 1.90 | 1.95 | -0.03 | -0.05 | -0.06 | 0.941 | 0.994 | 201.59 | 20.9 |
| 20.5 | -0.04 | -0.21 | -0.03 | 0.07 | -0.07 | -0.02 | 1.67 | 1.72 | 1.88 | -0.04 | -0.08 | -0.05 | 0.913 | 0.962 | 199.95 | 20.5 |
| 21.0 | 0.02 | -0.22 | -0.08 | 0.04 | 0.02 | -0.03 | 1.64 | 1.48 | 1.72 | 0.09 | -0.12 | -0.09 | 0.872 | 0.925 | 196.85 | 20.2 |
| 21.5 | -0.04 | -0.14 | -0.10 | -0.05 | 0.09 | 0.02 | 1.51 | 1.35 | 1.48 | 0.07 | -0.09 | -0.09 | 0.824 | 0.879 | 191.47 | 19.6 |
| 22.0 | -0.15 | -0.11 | -0.08 | -0.08 | 0.03 | 0.02 | 1.41 | 1.21 | 1.35 | 0.03 | -0.04 | -0.04 | 0.778 | 0.848 | 189.17 | 19.8 |
| 22.5 | -0.12 | -0.10 | -0.13 | -0.05 | 0.00 | -0.03 | 1.30 | 1.21 | 1.27 | 0.02 | 0.00 | -0.03 | 0.759 | 0.832 | 189.65 | 19.8 |
| 23.0 | -0.07 | -0.17 | -0.06 | 0.01 | -0.02 | -0.01 | 1.13 | 1.05 | 1.15 | -0.01 | 0.00 | -0.03 | 0.713 | 0.780 | 181.73 | 19.6 |
| 23.5 | -0.12 | -0.05 | -0.06 | 0.02 | 0.00 | 0.00 | 1.06 | 0.98 | 1.08 | 0.04 | -0.04 | -0.05 | 0.695 | 0.751 | 178.77 | 19.1 |
| 24.0 | -0.03 | -0.05 | 0.00 | -0.05 | -0.04 | -0.01 | 0.95 | 0.91 | 0.99 | 0.02 | -0.05 | 0.00 | 0.680 | 0.698 | 169.88 | 17.9 |
| 24.5 | -0.09 | -0.02 | -0.04 | -0.04 | -0.01 | -0.01 | 0.83 | 0.79 | 0.87 | 0.00 | -0.05 | 0.01 | 0.625 | 0.663 | 164.54 | 18.9 |
| 25.0 | -0.08 | -0.14 | -0.08 | -0.04 | 0.00 | -0.03 | 0.79 | 0.82 | 0.76 | -0.01 | -0.04 | 0.00 | 0.591 | 0.668 | 169.35 | 20.6 |

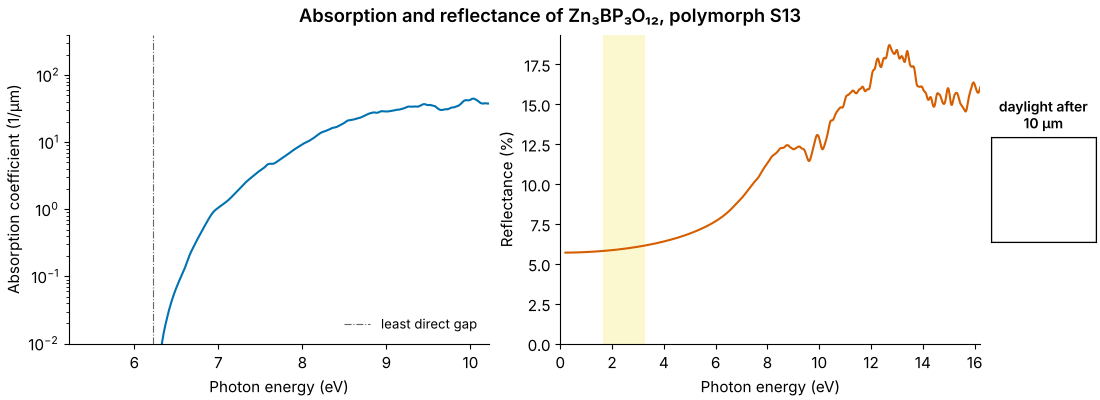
The absorption coefficient of the mean permittivity (left), and the reflectance face on as a mean over polarisations, smoothed by 0.05 eV (middle), moved up by 1.42 eV to HSE06's gap. Yellow marks the visible range. The square is the colour of daylight after 10 µm of the crystal, with no loss to reflection.

Daylight that has passed 10 µm of the crystal has the CIELAB coordinates L* 100, a* 0, b* 0, which is colourless. With no shift it has L* 100, a* 0, b* 0, which is colourless. Daylight and the eye are the CIE's standards, D65 and the observer of 1931.

These are the most prominent peaks of the mean ε₂ between bands below 16 eV, after smoothing by 0.1 eV. The shares are those of the transitions within 0.25 eV of each, by the shells on which they start and end.

| Energy (eV) | ε₂ | Largest shares |
| --- | --- | --- |
| 12.72 | 3.57 | O p → O p 26%, O p → P p 9% and O p → Zn p 8% |

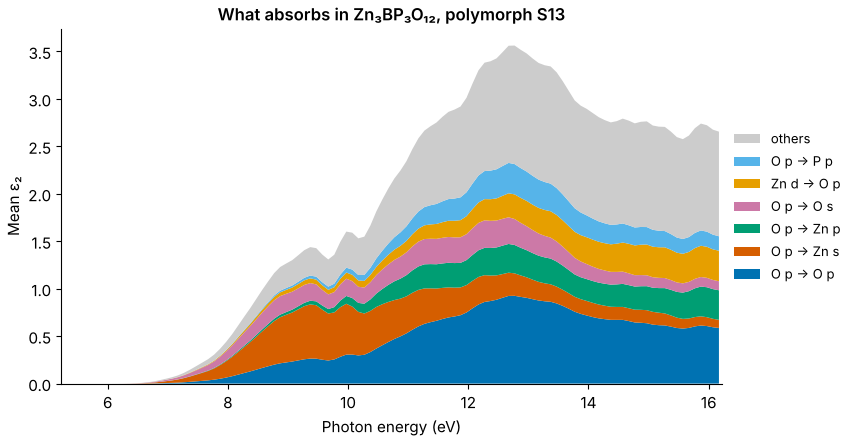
The mean ε₂, moved up by 1.42 eV to HSE06's gap, smoothed by 0.1 eV and split by the shells on which its transitions start and end. The shares are those at the coarser mesh's points, by the states' weights in the atoms' spheres.

#### Energy loss and films

A fast electron loses energy in proportion to −Im(1/ε), which peaks at a plasmon, where ε₁ passes through zero. A peak at which ε₁ stays far from zero comes from transitions between bands, and the main plasmon can lie above the range shown. Local fields, which are left out, move such peaks, and transitions above 30 eV count here only by their static part. The curve is highest near the end of its range, and isn't reliable there, since local fields can damp such a rise strongly and the calculated bands are running out.

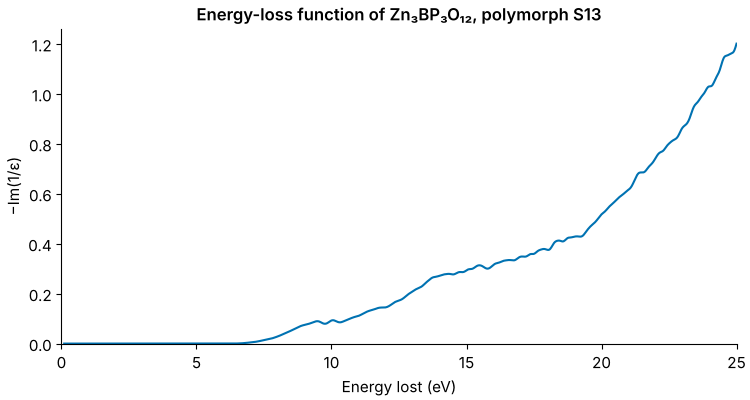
The loss function of the mean permittivity, as fast electrons would see it at small angles, moved up by 1.42 eV to HSE06's gap, smoothed by 0.1 eV.

A free-standing film of thickness d passes the share |(1 − r²) e^(iδ) / (1 − r² e^(2iδ))|² of the light, with r = (√ε − 1)/(√ε + 1) and δ = 2π √ε d/λ. The table gives it in %, for the mean permittivity.

| Wavelength (nm) | 50 nm | 200 nm | 1000 nm |
| --- | --- | --- | --- |
| 193 | 98.1 | 81.6 | 74.3 |
| 248 | 82.2 | 87.1 | 90.5 |
| 355 | 78.1 | 96.0 | 80.6 |
| 405 | 79.8 | 81.3 | 93.2 |
| 486 | 82.9 | 82.2 | 89.7 |
| 589 | 86.5 | 96.9 | 79.8 |
| 656 | 88.4 | 100.0 | 100.0 |
| 1064 | 94.7 | 81.5 | 98.9 |
| 1550 | 97.4 | 80.5 | 97.5 |
| 2500 | 99.0 | 88.0 | 85.5 |

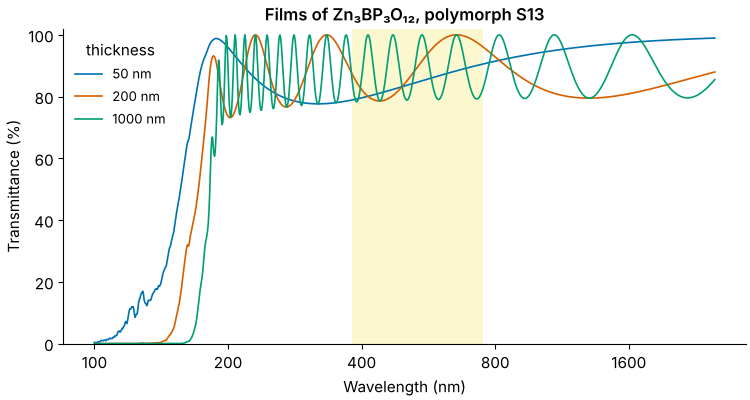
The transmittance of free-standing films of fine grains, with their interference fringes, moved up by 1.42 eV to HSE06's gap. Yellow marks the visible range.

#### Refractive index

Under the gap the principal indices are the roots of the tensor's eigenvalues, and the birefringence is the greatest less the least. The lattice's part, which lowers the index in the infrared, is left out.

| Wavelength (nm) | Least | Middle | Greatest | Mean | Birefringence |
| --- | --- | --- | --- | --- | --- |
| 248 | 1.695 | 1.710 | 1.731 | 1.712 | 0.036 |
| 355 | 1.648 | 1.662 | 1.681 | 1.664 | 0.033 |
| 405 | 1.639 | 1.653 | 1.671 | 1.655 | 0.032 |
| 486 | 1.631 | 1.644 | 1.662 | 1.646 | 0.032 |
| 589 | 1.625 | 1.638 | 1.656 | 1.640 | 0.031 |
| 656 | 1.622 | 1.636 | 1.653 | 1.637 | 0.031 |
| 1064 | 1.616 | 1.629 | 1.647 | 1.631 | 0.030 |
| 1550 | 1.614 | 1.627 | 1.644 | 1.629 | 0.030 |
| 2500 | 1.613 | 1.626 | 1.643 | 1.628 | 0.030 |
| 5000 | 1.613 | 1.626 | 1.643 | 1.627 | 0.030 |

The Abbe number is (n₅₈₉ − 1)/(n₄₈₆ − n₆₅₆) = 0.6396/0.00876 = 73. Infrared phonons and excitons, which are missing, would both lower it.

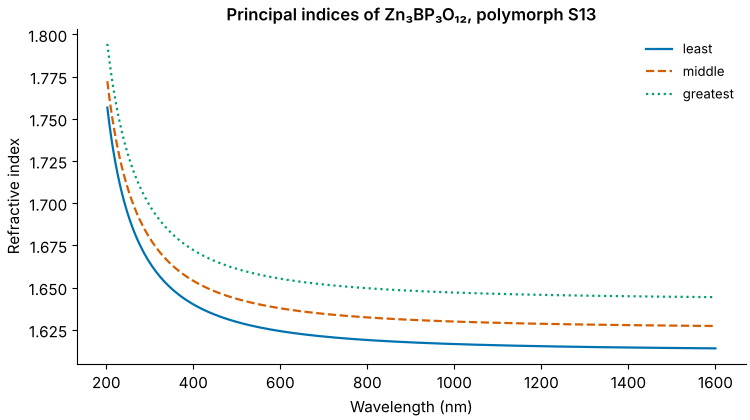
The three principal refractive indices where the crystal doesn't absorb by direct transitions, moved up by 1.42 eV to HSE06's gap. The lattice's part is left out.

Up to 4.67 eV the mean permittivity fits Sellmeier's form n² = 1.5519 + 1.0951 λ²/(λ² − 0.01263), with λ in µm, and misses by 5.9e-05 as a root mean square. From it come the group index, n − λ dn/dλ, and the dispersion of the group velocity, λ³/(2πc²) d²n/dλ². The lattice's part, which turns the dispersion negative in the infrared, is left out.

| Wavelength (nm) | Index | Group index | Dispersion (fs²/mm) |
| --- | --- | --- | --- |
| 355 | 1.664 | 1.745 | 174 |
| 405 | 1.655 | 1.715 | 141 |
| 486 | 1.646 | 1.686 | 109 |
| 589 | 1.640 | 1.666 | 86 |
| 656 | 1.637 | 1.658 | 75 |
| 1064 | 1.631 | 1.638 | 44 |
| 1550 | 1.629 | 1.632 | 30 |
| 2500 | 1.628 | 1.629 | 18 |

#### Excitons

The gap is indirect, so this is the exciton between the two band edges, and not the one that light makes directly. The band structure's run gave the edges' curvatures along x, y and z, as inverse masses in units of the free electron's: 0.609, 0.215, 0.100 for holes and 2.026, 2.079, 2.047 for electrons. Their means are 0.308 and 2.051, so the reduced mass is μ = 1/(0.308 + 2.051) = 0.424. With the electronic permittivity ε = 2.65, the hydrogen model binds an exciton by 13.606 eV × μ/ε² = 823 meV, at a radius of 0.529 Å × ε/μ = 3.3 Å. That radius is under 8 Å, the least at which the model is trusted here, so the number only says that the exciton is tightly bound.

#### Error bars

Each value was found again from the coarser mesh's spectrum, and with the gap raised by its own error bar. Its error bar is the root of the sum of the two changes' squares. That covers the sampling of the Brillouin zone alone. The last column has each value with r²SCAN+rVV10's own gap, and so shows how much it hangs on the functional. Neither covers excitons, local fields or the lattice's motion.

|  | Finer mesh | Coarser mesh | Gap raised by its error bar | ± | With no shift |
| --- | --- | --- | --- | --- | --- |
| Mean electronic permittivity after the shift | 2.647 | 2.646 | 2.646 | 0.001 | 2.832 |
| Least principal permittivity | 2.600 | 2.599 | 2.599 | 0.001 | 2.778 |
| Greatest principal permittivity | 2.698 | 2.697 | 2.697 | 0.001 | 2.891 |
| Mean index at 589 nm | 1.6396 | 1.6394 | 1.6393 | 0.0003 | 1.7012 |
| Birefringence at 589 nm without local fields | 0.0311 | 0.0309 | 0.0311 | 0.0002 | 0.0348 |
| Abbe number | 73.0 | 73.2 | 73.1 | 0.2 | 54.2 |
| Energy at which absorption first reaches 1 per µm (eV) | 6.974 | 7.063 | 6.979 | 0.089 | 5.664 |
| Absorption 0.5 eV above the least direct gap (1/µm) | 0.30 | 0.17 | 0.31 | 0.13 | 0.24 |
| Absorption 1 eV above the least direct gap (1/µm) | 1.85 | 1.68 | 1.85 | 0.17 | 1.47 |
| Reflectance at 589 nm (%) | 5.87 | 5.87 | 5.87 | 0.00 | 6.74 |

The error bar of HSE06's gaps is the 0.0060 eV between its two meshes, and covers the mesh alone.

#### Limits

The least gap is 0.20 eV under the least direct one, and absorption between the two, which needs a phonon, is left out.

The shift rests on HSE06. Another hybrid can give another gap, which the error bars don't cover.

The exciton's radius is too small for the hydrogen model, so its binding is only a rough size.

Local fields differ between the axes, so they can change the birefringence by far more than its error bar here. A self-consistent response to a field includes them, and this spectrum doesn't.



Further known sources of error: the limited number of empty bands.

## Carrier masses of Zn3BP3O12 (S13)

The bands are VASP's, in r²SCAN, with a Hubbard U where the polymorph has one.

The values are those of state S13, which stands for the polymorph.

### The bands

The cell, in Å, is the one relaxed in r²SCAN+rVV10, with 19 atoms. Tensors below are in its Cartesian frame, directions in square brackets are the nearest short multiples of its vectors, within 8°, and k-points are fractions of its reciprocal vectors.

```
    4.6457    -0.0001    -0.0123
   -0.2785     6.4420    -0.0093
   -0.9168    -2.9337     6.9546
```

The density was found in r²SCAN without spin–orbit coupling, in VASP, with plane waves to 500 eV on a 6×5×4 mesh. rVV10, which serves the forces, is left out.

VASP printed these iterations, with the energy, its change and the residuals:

```
       N       E                     dE             d eps       ncg     rms          rms(c)
DAV:   1    -0.175113931327E+03   -0.17511E+03   -0.41654E+00 16992   0.220E+01    0.253E+00
DAV:   2    -0.175007622329E+03    0.10631E+00   -0.57272E-01 16656   0.214E+01    0.152E+00
DAV:   3    -0.175010255315E+03   -0.26330E-02   -0.10134E-01 20016   0.381E+00    0.103E+00
DAV:   4    -0.175010385951E+03   -0.13064E-03   -0.68042E-03 16664   0.887E-01    0.340E-01
DAV:   5    -0.175010199651E+03    0.18630E-03   -0.86141E-04 18176   0.659E-01    0.446E-02
DAV:   6    -0.175010189327E+03    0.10324E-04   -0.15240E-04 10864   0.258E-01    0.168E-02
DAV:   7    -0.175010229255E+03   -0.39928E-04   -0.20409E-04 12688   0.133E-01    0.169E-02
DAV:   8    -0.175010228962E+03    0.29320E-06   -0.10910E-05  7888   0.814E-02
   1 F= -.17501023E+03 E0= -.17501023E+03  d E =-.144199E-25
```

Transport needs the bands' slopes within a few kT of each edge, which a uniform mesh smooths over where a valley is narrow. So the levels were found on a 10×8×6 mesh, and its spacing was then halved, up to three times, wherever a band bends sharply near an edge. That gave 340 distinct k-points, 244 of them on the uniform mesh. 8 valence and 1 conduction bands come within 1.2 eV of the edges, and BoltzTraP2 fitted each by a Fourier series that reaches 88 Å in real space. The density, the levels and the fit took 881 s on 16 CPUs (Intel Xeon @ 2.80GHz).

These are the levels in eV that VASP returned at the 160 k-points that come nearest to either edge, with the nearest first. V1 is the highest valence level and C1 the lowest conduction level.

| k | V3 | V2 | V1 | C1 |
| --- | --- | --- | --- | --- |
| (0, 0, 0) | 2.2764 | 2.3824 | 2.6821 | 7.5440 |
| (0.4, 0.375, −0.167) | 2.3376 | 2.5069 | 2.8927 | 9.3405 |
| (0.45, 0.188, 0) | 2.3452 | 2.5369 | 2.8895 | 9.3954 |
| (0.4, 0.25, 0) | 2.3052 | 2.4945 | 2.8868 | 9.3241 |
| (0.45, 0.188, −0.167) | 2.3290 | 2.5444 | 2.8866 | 9.2948 |
| (0.45, 0.125, 0) | 2.3386 | 2.5473 | 2.8834 | 9.3407 |
| (0.4, 0.375, 0) | 2.3274 | 2.4856 | 2.8832 | 9.4445 |
| (0.4, 0.25, −0.167) | 2.3049 | 2.5145 | 2.8829 | 9.1905 |
| (0.5, 0.125, −0.083) | 2.3658 | 2.5594 | 2.8821 | 9.3901 |
| (0.5, 0.188, −0.083) | 2.3795 | 2.5587 | 2.8813 | 9.4246 |
| (0.45, 0.125, −0.083) | 2.3336 | 2.5545 | 2.8812 | 9.2854 |
| (0.5, 0, 0) | 2.3535 | 2.5669 | 2.8806 | 9.3643 |
| (0.5, 0.062, −0.083) | 2.3541 | 2.5609 | 2.8805 | 9.3706 |
| (0.45, 0.125, 0.083) | 2.3347 | 2.5295 | 2.8804 | 9.4112 |
| (0.5, 0.062, 0) | 2.3583 | 2.5651 | 2.8804 | 9.3741 |
| (0.5, 0.188, −0.167) | 2.3643 | 2.5551 | 2.8801 | 9.4121 |
| (0.5, 0.125, 0) | 2.3702 | 2.5606 | 2.8791 | 9.4020 |
| (0.5, 0.125, −0.167) | 2.3522 | 2.5495 | 2.8787 | 9.3878 |
| (0.4, 0.375, −0.333) | 2.3095 | 2.5244 | 2.8785 | 9.2937 |
| (0.5, 0, 0.083) | 2.3498 | 2.5607 | 2.8778 | 9.3697 |
| (0.5, 0.25, −0.167) | 2.3715 | 2.5664 | 2.8775 | 9.4473 |
| (0.5, 0.188, 0) | 2.3836 | 2.5563 | 2.8756 | 9.4434 |
| (0.45, 0.062, 0.083) | 2.3346 | 2.5380 | 2.8748 | 9.3657 |
| (0.5, 0.062, 0.083) | 2.3548 | 2.5578 | 2.8747 | 9.3877 |
| (0.5, 0.062, −0.167) | 2.3414 | 2.5471 | 2.8747 | 9.3788 |
| (0.4, 0.25, 0.167) | 2.2864 | 2.4525 | 2.8745 | 9.4897 |
| (0.45, 0.062, 0) | 2.3365 | 2.5561 | 2.8743 | 9.2986 |
| (0.45, 0.125, −0.167) | 2.3196 | 2.5497 | 2.8742 | 9.2565 |
| (0.5, 0.188, −0.25) | 2.3405 | 2.5479 | 2.8721 | 9.4111 |
| (0.5, 0.125, 0.083) | 2.3663 | 2.5528 | 2.8705 | 9.4221 |
| (0.45, 0.062, 0.167) | 2.3231 | 2.5136 | 2.8700 | 9.4391 |
| (0.5, 0, 0.167) | 2.3382 | 2.5453 | 2.8698 | 9.3874 |
| (0.5, 0.125, −0.25) | 2.3300 | 2.5357 | 2.8692 | 9.3992 |
| (0.5, 0.25, 0) | 2.3931 | 2.5563 | 2.8688 | 9.4916 |
| (0.45, 0.062, −0.083) | 2.3305 | 2.5619 | 2.8687 | 9.2526 |
| (0.45, 0, 0.083) | 2.3420 | 2.5438 | 2.8678 | 9.3352 |
| (0.45, 0, 0.167) | 2.3308 | 2.5192 | 2.8652 | 9.4065 |
| (0.5, 0.062, 0.167) | 2.3441 | 2.5424 | 2.8644 | 9.4129 |
| (0.45, 0, 0) | 2.3437 | 2.5611 | 2.8643 | 9.2756 |
| (0, 0.062, 0) | 2.2933 | 2.3846 | 2.6778 | 7.5784 |
| (0.4, 0.25, −0.333) | 2.2643 | 2.4991 | 2.8642 | 9.1811 |
| (0.5, 0.062, −0.25) | 2.3203 | 2.5301 | 2.8642 | 9.4017 |
| (0.05, 0, 0) | 2.2831 | 2.3793 | 2.6775 | 7.5800 |
| (0.4, 0.375, 0.167) | 2.3157 | 2.4714 | 2.8608 | 9.5240 |
| (0.45, −0.062, 0.083) | 2.3602 | 2.5476 | 2.8604 | 9.3242 |
| (0.4, 0.125, 0.167) | 2.2838 | 2.4671 | 2.8603 | 9.3816 |
| (0.45, −0.062, 0.167) | 2.3486 | 2.5255 | 2.8597 | 9.3888 |
| (0.45, 0.062, −0.167) | 2.3177 | 2.5547 | 2.8591 | 9.2371 |
| (0.4, 0.5, −0.167) | 2.3697 | 2.5303 | 2.8589 | 9.4258 |
| (0.4, 0.125, 0) | 2.2966 | 2.5244 | 2.8585 | 9.1685 |
| (0.5, 0.25, −0.333) | 2.3272 | 2.5673 | 2.8585 | 9.4365 |
| (0.5, 0, 0.25) | 2.3194 | 2.5276 | 2.8583 | 9.4191 |
| (0.4, 0.25, 0.333) | 2.2832 | 2.4324 | 2.8581 | 9.4806 |
| (0.5, 0.125, 0.167) | 2.3561 | 2.5393 | 2.8581 | 9.4514 |
| (0.45, 0, 0.25) | 2.3082 | 2.4975 | 2.8570 | 9.4719 |
| (0.5, 0.125, −0.333) | 2.3102 | 2.5235 | 2.8557 | 9.4271 |
| (0.5, 0.375, −0.167) | 2.3695 | 2.5999 | 2.8557 | 9.5272 |
| (0.45, 0, −0.083) | 2.3384 | 2.5656 | 2.8556 | 9.2414 |
| (0, 0, 0.083) | 2.2879 | 2.3768 | 2.6862 | 7.5875 |
| (0.45, −0.062, 0) | 2.3624 | 2.5622 | 2.8543 | 9.2752 |
| (0.45, −0.125, 0.167) | 2.3706 | 2.5365 | 2.8533 | 9.3885 |
| (0.4, 0.375, 0.5) | 2.3216 | 2.5175 | 2.8527 | 9.3467 |
| (0.45, −0.125, 0.083) | 2.3839 | 2.5518 | 2.8524 | 9.3343 |
| (0.45, −0.062, 0.25) | 2.3265 | 2.5055 | 2.8522 | 9.4524 |
| (0.4, 0.25, 0.5) | 2.2813 | 2.4610 | 2.8516 | 9.3053 |
| (0.4, 0.5, −0.333) | 2.3500 | 2.5696 | 2.8515 | 9.4020 |
| (0, 0.062, −0.083) | 2.2738 | 2.3782 | 2.6790 | 7.5913 |
| (0.45, −0.125, 0.25) | 2.3490 | 2.5223 | 2.8465 | 9.4445 |
| (0.5, 0.375, 0) | 2.3918 | 2.5740 | 2.8462 | 9.5771 |
| (0.5, 0, 0.333) | 2.3011 | 2.5141 | 2.8460 | 9.4611 |
| (0.4, 0.125, 0.333) | 2.2595 | 2.4388 | 2.8458 | 9.4892 |
| (0.4, 0.375, 0.333) | 2.3265 | 2.4832 | 2.8451 | 9.4704 |
| (0.3, 0.375, 0) | 2.2828 | 2.4337 | 2.8446 | 9.1656 |
| (0.45, −0.125, 0) | 2.3873 | 2.5618 | 2.8443 | 9.2974 |
| (0.4, 0.5, 0) | 2.3615 | 2.5209 | 2.8439 | 9.4538 |
| (0.45, 0, −0.167) | 2.3282 | 2.5578 | 2.8436 | 9.2400 |
| (0.45, −0.188, 0.083) | 2.4024 | 2.5617 | 2.8429 | 9.3636 |
| (0.45, −0.062, −0.083) | 2.3583 | 2.5655 | 2.8429 | 9.2538 |
| (0.5, 0.375, −0.333) | 2.3165 | 2.6311 | 2.8425 | 9.4751 |
| (0.3, 0.375, −0.167) | 2.3164 | 2.4515 | 2.8419 | 9.0553 |
| (0.3, 0.5, −0.167) | 2.3406 | 2.4629 | 2.8413 | 9.1842 |
| (0.4, 0.125, −0.167) | 2.2766 | 2.5400 | 2.8406 | 9.0645 |
| (0.5, 0.25, 0.167) | 2.3792 | 2.5460 | 2.8404 | 9.5395 |
| (0.45, −0.188, 0.25) | 2.3603 | 2.5520 | 2.8390 | 9.4490 |
| (0.05, −0.062, 0) | 2.2713 | 2.3854 | 2.6825 | 7.6050 |
| (0.5, 0.125, 0.333) | 2.3312 | 2.5153 | 2.8339 | 9.5184 |
| (0.05, 0, −0.083) | 2.2770 | 2.3691 | 2.6830 | 7.6094 |
| (0.5, 0, 0.5) | 2.2912 | 2.5044 | 2.8327 | 9.5168 |
| (0.4, 0, 0.167) | 2.3084 | 2.4829 | 2.8321 | 9.2700 |
| (0.5, 0.125, 0.5) | 2.3160 | 2.5111 | 2.8317 | 9.5071 |
| (0.5, 0.5, 0) | 2.3852 | 2.5891 | 2.8317 | 9.6105 |
| (0.3, 0.5, −0.333) | 2.3575 | 2.4687 | 2.8291 | 9.2058 |
| (0.4, 0.125, 0.5) | 2.2517 | 2.4604 | 2.8282 | 9.3182 |
| (0.3, 0.375, 0.167) | 2.2596 | 2.3996 | 2.8279 | 9.2766 |
| (0.5, 0.25, 0.5) | 2.3497 | 2.5610 | 2.8262 | 9.4918 |
| (0.4, 0.125, −0.333) | 2.2382 | 2.5054 | 2.8248 | 9.1254 |
| (0.5, 0.5, 0.167) | 2.3670 | 2.6180 | 2.8237 | 9.5851 |
| (0.3, 0.5, 0) | 2.3131 | 2.4482 | 2.8236 | 9.1702 |
| (0.4, 0.5, 0.5) | 2.3387 | 2.6010 | 2.8228 | 9.4119 |
| (0.05, 0.062, −0.083) | 2.2920 | 2.3673 | 2.6665 | 7.6218 |
| (0.5, 0.375, 0.167) | 2.3770 | 2.5879 | 2.8200 | 9.5928 |
| (0.05, 0.062, 0) | 2.3214 | 2.3792 | 2.6645 | 7.6227 |
| (0.4, 0, 0.333) | 2.3045 | 2.4494 | 2.8187 | 9.4711 |
| (0.4, 0, 0) | 2.3157 | 2.5453 | 2.8186 | 9.0729 |
| (0.3, 0.25, 0.167) | 2.2373 | 2.4114 | 2.8181 | 9.1977 |
| (0.4, 0.5, 0.167) | 2.3388 | 2.5538 | 2.8171 | 9.4835 |
| (0.5, 0.25, 0.333) | 2.3657 | 2.5480 | 2.8168 | 9.5542 |
| (0.3, 0.375, −0.333) | 2.3256 | 2.4414 | 2.8162 | 9.0340 |
| (0.3, 0.25, 0) | 2.2721 | 2.4470 | 2.8161 | 8.9538 |
| (0.5, 0.375, 0.5) | 2.3390 | 2.6464 | 2.8123 | 9.4841 |
| (0.05, −0.062, 0.083) | 2.2702 | 2.3835 | 2.6824 | 7.6314 |
| (0.5, 0.5, 0.333) | 2.3294 | 2.6689 | 2.8074 | 9.5191 |
| (0.05, 0, 0.083) | 2.3062 | 2.3802 | 2.6796 | 7.6365 |
| (0.3, 0.375, 0.333) | 2.2709 | 2.3912 | 2.8052 | 9.2649 |
| (0.4, −0.125, 0.167) | 2.3776 | 2.5130 | 2.8026 | 9.2303 |
| (0.4, 0.5, 0.333) | 2.3296 | 2.5971 | 2.8020 | 9.4653 |
| (0.3, 0.25, 0.333) | 2.1933 | 2.4106 | 2.8000 | 9.2672 |
| (0.5, 0.5, 0.5) | 2.3271 | 2.6906 | 2.7995 | 9.4824 |
| (0.5, 0.375, 0.333) | 2.3561 | 2.6294 | 2.7980 | 9.5504 |
| (0.3, 0.375, 0.5) | 2.3053 | 2.4202 | 2.7956 | 9.1277 |
| (0.3, −0.375, −0.333) | 2.3684 | 2.5026 | 2.7955 | 9.2415 |
| (0.3, 0.5, 0.167) | 2.3032 | 2.4343 | 2.7947 | 9.1927 |
| (0.3, 0.5, 0.5) | 2.3541 | 2.4765 | 2.7935 | 9.2368 |
| (0.3, −0.375, −0.167) | 2.3584 | 2.4854 | 2.7920 | 9.0942 |
| (0, 0.062, 0.083) | 2.3157 | 2.3831 | 2.6843 | 7.6507 |
| (0.3, 0.25, −0.167) | 2.2941 | 2.4708 | 2.7915 | 8.8096 |
| (0.4, 0, 0.5) | 2.3104 | 2.4759 | 2.7913 | 9.3830 |
| (0.4, −0.375, −0.167) | 2.4025 | 2.5712 | 2.7909 | 9.3911 |
| (0.4, 0, −0.167) | 2.3032 | 2.5591 | 2.7896 | 9.0313 |
| (0.4, −0.125, 0.333) | 2.3642 | 2.5006 | 2.7888 | 9.4404 |
| (0.4, −0.375, 0) | 2.3968 | 2.5754 | 2.7862 | 9.3533 |
| (0.4, −0.125, 0) | 2.3918 | 2.5501 | 2.7846 | 9.0877 |
| (0, 0.125, −0.083) | 2.2940 | 2.3823 | 2.6640 | 7.6617 |
| (0.05, −0.062, −0.083) | 2.2913 | 2.3775 | 2.6905 | 7.6634 |
| (0.4, −0.375, −0.333) | 2.3862 | 2.6156 | 2.7792 | 9.4469 |
| (0.3, 0.5, 0.333) | 2.3423 | 2.4531 | 2.7763 | 9.2412 |
| (0.4, 0, −0.333) | 2.3006 | 2.5232 | 2.7761 | 9.1617 |
| (0.3, 0.25, 0.5) | 2.2128 | 2.4282 | 2.7744 | 9.0375 |
| (0.3, 0.125, 0.167) | 2.2626 | 2.4362 | 2.7698 | 8.9826 |
| (0.4, −0.25, 0.167) | 2.3840 | 2.5951 | 2.7688 | 9.2821 |
| (0.3, 0.25, −0.333) | 2.2750 | 2.4552 | 2.7669 | 8.8426 |
| (0.3, −0.375, 0.5) | 2.3648 | 2.5279 | 2.7656 | 9.2935 |
| (0.2, 0.5, −0.167) | 2.3086 | 2.4487 | 2.7655 | 8.9660 |
| (0, 0.125, 0) | 2.3202 | 2.3941 | 2.6657 | 7.6783 |
| (0.3, −0.375, 0) | 2.3355 | 2.4839 | 2.7637 | 8.9890 |
| (0.4, −0.25, 0) | 2.4234 | 2.5758 | 2.7625 | 9.2025 |
| (0.3, 0.125, 0.333) | 2.1929 | 2.4461 | 2.7619 | 9.2503 |
| (0.4, −0.375, 0.167) | 2.3598 | 2.6315 | 2.7612 | 9.3886 |
| (0.2, −0.375, −0.333) | 2.3103 | 2.4385 | 2.7602 | 9.0470 |
| (0.1, 0, 0) | 2.3033 | 2.3717 | 2.6649 | 7.6846 |
| (0.2, −0.375, −0.167) | 2.2879 | 2.4586 | 2.7564 | 8.8416 |
| (0.2, 0.5, 0) | 2.2716 | 2.4380 | 2.7562 | 8.9266 |
| (0.4, −0.375, 0.5) | 2.3632 | 2.6623 | 2.7557 | 9.4668 |
| (0.2, 0.375, 0) | 2.2620 | 2.4413 | 2.7550 | 8.8782 |
| (0.4, −0.25, 0.333) | 2.3565 | 2.6141 | 2.7547 | 9.4349 |
| (0, 0.062, −0.167) | 2.2758 | 2.3644 | 2.6868 | 7.6880 |
| (0.4, −0.125, 0.5) | 2.3818 | 2.5280 | 2.7513 | 9.4559 |
| (0.05, −0.125, 0.083) | 2.2638 | 2.3913 | 2.6763 | 7.6920 |
| (0.4, −0.125, −0.167) | 2.3860 | 2.5654 | 2.7487 | 9.1094 |
| (0.3, 0.125, 0) | 2.2830 | 2.4808 | 2.7478 | 8.7042 |

BoltzTraP2 returned 2.8986 eV for the valence band's top and 7.5440 eV for the conduction band's bottom. Their difference is a gap of 4.645 eV, against 4.597 eV in the run that relaxed the cell, which had rVV10 and other settings. A semilocal gap is too narrow, and a hybrid functional widens it by mixing in exact exchange. In separate runs in our DFT code, the dielectric-dependent hybrid of r²SCAN made this state's gap 3.563 eV wider than r²SCAN did, so for transport the two sides were moved that much further apart. That matters only for carriers that heat excites across it, and leaves the masses as they are.

A series can swing between its points, so 40 further k-points beside the edges were calculated and kept out of the fit:

| k | V1 calculated | V1 fitted | C1 calculated | C1 fitted |
| --- | --- | --- | --- | --- |
| (−0.007, −0.005, 0.005) | 2.6819 | 2.6819 | 7.5450 | 7.5450 |
| (−0.005, 0.014, −0.026) | 2.6821 | 2.6822 | 7.5485 | 7.5486 |
| (0.019, −0.035, −0.016) | 2.6827 | 2.6827 | 7.5624 | 7.5624 |
| (0.035, 0.028, −0.068) | 2.6783 | 2.6784 | 7.5818 | 7.5818 |
| (−0.007, −0.005, 0.171) | 2.6975 | 2.6975 | 7.7149 | 7.7151 |
| (−0.005, 0.014, 0.14) | 2.6943 | 2.6944 | 7.6761 | 7.6757 |
| (0.019, −0.035, 0.15) | 2.6909 | 2.6908 | 7.6760 | 7.6759 |
| (0.035, 0.028, 0.099) | 2.6812 | 2.6813 | 7.6590 | 7.6589 |
| (−0.007, 0.12, 0.005) | 2.6695 | 2.6695 | 7.6688 | 7.6689 |
| (−0.005, 0.139, −0.026) | 2.6625 | 2.6625 | 7.6919 | 7.6920 |
| (0.019, 0.09, −0.016) | 2.6675 | 2.6675 | 7.6164 | 7.6165 |
| (0.035, 0.153, −0.068) | 2.6411 | 2.6413 | 7.7373 | 7.7373 |
| (−0.007, 0.12, −0.162) | 2.6718 | 2.6719 | 7.7173 | 7.7172 |
| (−0.005, 0.139, −0.193) | 2.6668 | 2.6668 | 7.7805 | 7.7807 |
| (0.019, 0.09, −0.183) | 2.6757 | 2.6755 | 7.7210 | 7.7211 |
| (0.035, 0.153, −0.235) | 2.6431 | 2.6434 | 7.8679 | 7.8681 |
| (0.093, −0.005, 0.005) | 2.6683 | 2.6682 | 7.6662 | 7.6661 |
| (0.095, 0.014, −0.026) | 2.6637 | 2.6636 | 7.6702 | 7.6703 |
| (0.119, −0.035, −0.016) | 2.6700 | 2.6700 | 7.7385 | 7.7385 |
| (0.135, 0.028, −0.068) | 2.6460 | 2.6463 | 7.7989 | 7.7989 |
| (0.393, 0.245, 0.005) | 2.8834 | 2.8833 | 9.2996 | 9.2991 |
| (0.395, 0.264, −0.026) | 2.8875 | 2.8875 | 9.2989 | 9.2989 |
| (0.419, 0.215, −0.016) | 2.8884 | 2.8883 | 9.3249 | 9.3253 |
| (0.435, 0.278, −0.068) | 2.8962 | 2.8972 | 9.3959 | 9.3999 |
| (0.393, 0.245, −0.162) | 2.8781 | 2.8781 | 9.1613 | 9.1609 |
| (0.395, 0.264, −0.193) | 2.8813 | 2.8814 | 9.1790 | 9.1787 |
| (0.419, 0.215, −0.183) | 2.8817 | 2.8817 | 9.2110 | 9.2104 |
| (0.435, 0.278, −0.235) | 2.8910 | 2.8925 | 9.3065 | 9.3081 |
| (0.393, 0.37, 0.005) | 2.8832 | 2.8833 | 9.4268 | 9.4265 |
| (0.395, 0.389, −0.026) | 2.8833 | 2.8833 | 9.4232 | 9.4226 |
| (0.419, 0.34, −0.016) | 2.8896 | 2.8900 | 9.4544 | 9.4564 |
| (0.435, 0.403, −0.068) | 2.8790 | 2.8785 | 9.4994 | 9.5025 |
| (0.393, 0.37, −0.162) | 2.8923 | 2.8922 | 9.3187 | 9.3181 |
| (0.395, 0.389, −0.193) | 2.8902 | 2.8902 | 9.3296 | 9.3290 |
| (0.419, 0.34, −0.183) | 2.8957 | 2.8966 | 9.3440 | 9.3464 |
| (0.435, 0.403, −0.235) | 2.8825 | 2.8824 | 9.4181 | 9.4207 |
| (0.493, −0.005, 0.005) | 2.8802 | 2.8802 | 9.3627 | 9.3627 |
| (0.495, 0.014, −0.026) | 2.8804 | 2.8804 | 9.3620 | 9.3620 |
| (−0.481, −0.035, −0.016) | 2.8804 | 2.8804 | 9.3616 | 9.3615 |
| (−0.465, 0.028, −0.068) | 2.8720 | 2.8720 | 9.3496 | 9.3491 |

Over all the bands, weighted by how near each level is to its edge, the root mean square miss is 0.4 meV. The series overshoots the calculated edges by 6 meV at most.

### Valleys and band edges

A valley is a minimum of a band's distance from the gap. Minima with a barrier of under 15 meV between them count as one valley, which is placed at a point of symmetry if it holds one, and its depth is that of its lowest point. These lie within 0.3 eV of their edge. Copies are those that symmetry makes, less any that are joined in that way, and more copies or bands hold more carriers at the same energy.

| Carriers | k | Depth (eV) | Copies | Bands |
| --- | --- | --- | --- | --- |
| holes | (−0.429, −0.3, 0.133) | 0.000 | 2 | 1 |
| holes | (0.5, 0.5, 0.5) | 0.208 | 1 | 1 |
| electrons | (0, 0, 0) | 0.000 | 1 | 1 |

The highest valence band is 0.38 eV wide among the calculated points, and the lowest conduction band 2.07 eV.

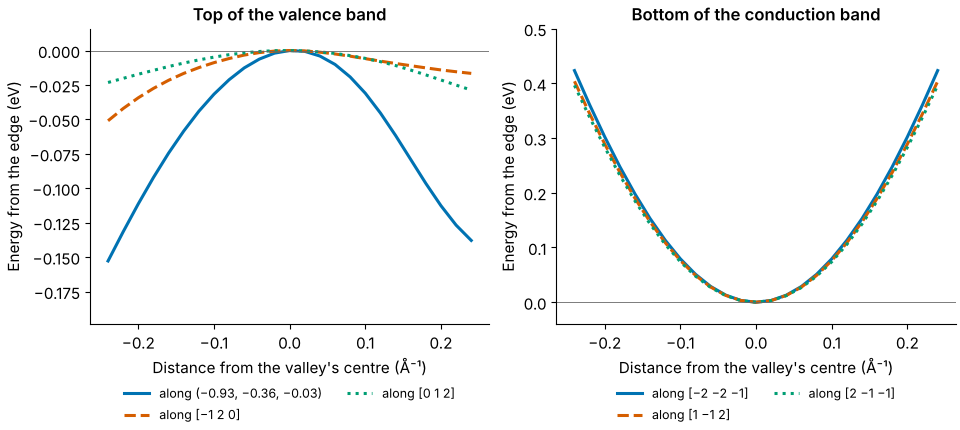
The interpolated bands of Zn3BP3O12 (S13) near each edge, in r²SCAN, along the three principal axes of that side's conductivity. Thick lines are the band at the edge, and thin ones any of the next three that come into view. The two panels have their own scales.

The band at the holes' edge, in eV from that edge, through k = (−0.429, −0.3, 0.133):

| Distance (Å⁻¹) | Along (−0.93, −0.36, −0.03) | Along [−1 2 0] | Along [0 1 2] |
| --- | --- | --- | --- |
| −0.24 | −0.1528 | −0.0510 | −0.0232 |
| −0.22 | −0.1316 | −0.0421 | −0.0202 |
| −0.20 | −0.1113 | −0.0343 | −0.0172 |
| −0.18 | −0.0922 | −0.0275 | −0.0144 |
| −0.16 | −0.0745 | −0.0216 | −0.0116 |
| −0.14 | −0.0585 | −0.0166 | −0.0091 |
| −0.12 | −0.0441 | −0.0124 | −0.0068 |
| −0.10 | −0.0317 | −0.0088 | −0.0048 |
| −0.08 | −0.0212 | −0.0058 | −0.0030 |
| −0.06 | −0.0126 | −0.0033 | −0.0017 |
| −0.04 | −0.0062 | −0.0015 | −0.0007 |
| −0.02 | −0.0019 | −0.0004 | −0.0001 |
| 0.00 | 0.0000 | 0.0000 | 0.0000 |
| 0.02 | −0.0006 | −0.0003 | −0.0003 |
| 0.04 | −0.0040 | −0.0012 | −0.0010 |
| 0.06 | −0.0101 | −0.0025 | −0.0021 |
| 0.08 | −0.0192 | −0.0041 | −0.0037 |
| 0.10 | −0.0310 | −0.0059 | −0.0057 |
| 0.12 | −0.0454 | −0.0077 | −0.0081 |
| 0.14 | −0.0617 | −0.0094 | −0.0109 |
| 0.16 | −0.0791 | −0.0110 | −0.0142 |
| 0.18 | −0.0965 | −0.0126 | −0.0177 |
| 0.20 | −0.1127 | −0.0141 | −0.0214 |
| 0.22 | −0.1268 | −0.0154 | −0.0251 |
| 0.24 | −0.1379 | −0.0166 | −0.0287 |

Its rise is its mean move away from the gap at ±0.04 Å⁻¹, and a parabola has m/mₑ = 3.81 eV Å² × k² over that rise. These masses are the fitted series' at this one point, and the next section's average over all the warm carriers.

| Along | Rise (meV) | Mass (mₑ) |
| --- | --- | --- |
| (−0.93, −0.36, −0.03) | 5.10 | 1.2 |
| [−1 2 0] | 1.35 | 4.5 |
| [0 1 2] | 0.85 | 7.2 |

The band at the electrons' edge, in eV from that edge, through k = (0, 0, 0):

| Distance (Å⁻¹) | Along [−2 −2 −1] | Along [1 −1 2] | Along [2 −1 −1] |
| --- | --- | --- | --- |
| −0.24 | 0.4234 | 0.4038 | 0.3964 |
| −0.22 | 0.3610 | 0.3447 | 0.3381 |
| −0.20 | 0.3023 | 0.2892 | 0.2832 |
| −0.18 | 0.2477 | 0.2374 | 0.2320 |
| −0.16 | 0.1978 | 0.1898 | 0.1851 |
| −0.14 | 0.1528 | 0.1468 | 0.1429 |
| −0.12 | 0.1132 | 0.1087 | 0.1057 |
| −0.10 | 0.0792 | 0.0761 | 0.0739 |
| −0.08 | 0.0510 | 0.0490 | 0.0476 |
| −0.06 | 0.0288 | 0.0277 | 0.0269 |
| −0.04 | 0.0129 | 0.0124 | 0.0120 |
| −0.02 | 0.0032 | 0.0031 | 0.0030 |
| 0.00 | 0.0000 | 0.0000 | 0.0000 |
| 0.02 | 0.0032 | 0.0031 | 0.0030 |
| 0.04 | 0.0129 | 0.0124 | 0.0120 |
| 0.06 | 0.0288 | 0.0277 | 0.0269 |
| 0.08 | 0.0510 | 0.0490 | 0.0476 |
| 0.10 | 0.0792 | 0.0761 | 0.0739 |
| 0.12 | 0.1132 | 0.1087 | 0.1057 |
| 0.14 | 0.1528 | 0.1468 | 0.1429 |
| 0.16 | 0.1978 | 0.1898 | 0.1851 |
| 0.18 | 0.2477 | 0.2374 | 0.2320 |
| 0.20 | 0.3023 | 0.2892 | 0.2832 |
| 0.22 | 0.3610 | 0.3447 | 0.3381 |
| 0.24 | 0.4234 | 0.4038 | 0.3964 |

Its rises and masses are found in the same way.

| Along | Rise (meV) | Mass (mₑ) |
| --- | --- | --- |
| [−2 −2 −1] | 12.90 | 0.47 |
| [1 −1 2] | 12.40 | 0.49 |
| [2 −1 −1] | 12.00 | 0.51 |

### Effective masses

The mass that counts for conduction averages over every valley and band that the carriers occupy. With one time τ between collisions, σ = ne²τ/m, so the calculated σ/τ and n give the tensor 1/m without any knowledge of τ.

For holes at 300 K, BoltzTraP2 returned these densities and conductivities, with σ/τ in 10¹⁶ S/(m s):

| Fermi level into the band (eV) | Holes per cm³ | xx | xy | xz | yy | yz | zz |
| --- | --- | --- | --- | --- | --- | --- | --- |
| −0.270 | 1.33×10¹⁶ | 0.0236 | 0.0075 | 0.0008 | 0.0071 | 0.0002 | 0.0025 |
| −0.250 | 2.87×10¹⁶ | 0.0511 | 0.0162 | 0.0017 | 0.0154 | 0.0004 | 0.0054 |
| −0.230 | 6.23×10¹⁶ | 0.1107 | 0.0350 | 0.0036 | 0.0334 | 0.0008 | 0.0117 |
| −0.210 | 1.35×10¹⁷ | 0.2399 | 0.0759 | 0.0079 | 0.0724 | 0.0016 | 0.0253 |
| −0.190 | 2.92×10¹⁷ | 0.5199 | 0.1646 | 0.0170 | 0.1568 | 0.0036 | 0.0548 |
| −0.170 | 6.34×10¹⁷ | 1.1266 | 0.3566 | 0.0369 | 0.3398 | 0.0077 | 0.1187 |
| −0.150 | 1.37×10¹⁸ | 2.4405 | 0.7726 | 0.0799 | 0.7361 | 0.0167 | 0.2571 |
| −0.130 | 2.97×10¹⁸ | 5.2831 | 1.6723 | 0.1728 | 1.5935 | 0.0361 | 0.5563 |
| −0.110 | 6.43×10¹⁸ | 11.4191 | 3.6140 | 0.3728 | 3.4439 | 0.0775 | 1.2013 |
| −0.090 | 1.39×10¹⁹ | 24.6009 | 7.7832 | 0.7993 | 7.4182 | 0.1648 | 2.5827 |
| −0.070 | 2.97×10¹⁹ | 52.6325 | 16.6397 | 1.6930 | 15.8654 | 0.3431 | 5.5010 |
| −0.050 | 6.28×10¹⁹ | 111.0070 | 35.0406 | 3.4951 | 33.4392 | 0.6817 | 11.4949 |

Between those rows, the 1.0×10¹⁷ holes per cm³ of a net doping of 10¹⁷ have this σ/τ, in the same unit:

```
    0.177748     0.056271     0.005826
    0.056271     0.053616     0.001219
    0.005826     0.001219     0.018733
```

Dividing by ne²/mₑ = 0.2818, also in that unit, gives 1/m in 1/mₑ:

```
    0.63077     0.19969     0.02067
    0.19969     0.19027     0.00433
    0.02067     0.00433     0.06648
```

Its principal masses are 1.4 along (0.93, 0.36, 0.03), 8.8 along [−1 2 0] and 15 along [0 1 2]. The conductivity mass of grains side by side is their harmonic mean, 3.38 mₑ. The Fermi level lies 0.218 eV from the edge, inside the gap, where one parabolic band of free electrons would hold 5.51×10¹⁵ per cm³. The density-of-states mass is therefore (1.00×10¹⁷/5.51×10¹⁵)^(2/3) = 6.90 mₑ.

With four different tenths of the k-points left out of the fit, though never the two at the edges, the conductivity mass is 3.389, 3.326, 3.349 and 3.360. Its largest change, 0.054 mₑ, is taken as the error from the sampling.

For electrons at 300 K, BoltzTraP2 returned these densities and conductivities, with σ/τ in 10¹⁶ S/(m s):

| Fermi level into the band (eV) | Electrons per cm³ | xx | xy | xz | yy | yz | zz |
| --- | --- | --- | --- | --- | --- | --- | --- |
| −0.170 | 1.23×10¹⁶ | 0.0678 | 0.0015 | 0.0017 | 0.0694 | 0.0007 | 0.0683 |
| −0.150 | 2.66×10¹⁶ | 0.1468 | 0.0033 | 0.0037 | 0.1504 | 0.0014 | 0.1479 |
| −0.130 | 5.76×10¹⁶ | 0.3178 | 0.0071 | 0.0079 | 0.3255 | 0.0031 | 0.3202 |
| −0.110 | 1.25×10¹⁷ | 0.6870 | 0.0154 | 0.0171 | 0.7038 | 0.0066 | 0.6922 |
| −0.090 | 2.68×10¹⁷ | 1.4806 | 0.0332 | 0.0369 | 1.5167 | 0.0142 | 1.4917 |
| −0.070 | 5.75×10¹⁷ | 3.1701 | 0.0711 | 0.0790 | 3.2476 | 0.0305 | 3.1939 |
| −0.050 | 1.22×10¹⁸ | 6.6978 | 0.1502 | 0.1670 | 6.8618 | 0.0644 | 6.7478 |
| −0.030 | 2.50×10¹⁸ | 13.7915 | 0.3094 | 0.3443 | 14.1296 | 0.1324 | 13.8935 |
| −0.010 | 4.94×10¹⁸ | 27.1521 | 0.6092 | 0.6798 | 27.8190 | 0.2598 | 27.3503 |
| +0.010 | 9.11×10¹⁸ | 50.0010 | 1.1209 | 1.2573 | 51.2283 | 0.4750 | 50.3625 |
| +0.030 | 1.55×10¹⁹ | 84.8334 | 1.8961 | 2.1467 | 86.9018 | 0.7979 | 85.4500 |
| +0.050 | 2.43×10¹⁹ | 132.4410 | 2.9411 | 3.3798 | 135.6150 | 1.2321 | 133.4300 |
| +0.070 | 3.55×10¹⁹ | 192.1470 | 4.2295 | 4.9568 | 196.6160 | 1.7655 | 193.6570 |
| +0.090 | 4.88×10¹⁹ | 262.6500 | 5.7306 | 6.8674 | 268.5040 | 2.3815 | 264.8450 |
| +0.110 | 6.40×10¹⁹ | 342.6070 | 7.4231 | 9.1000 | 349.8580 | 3.0886 | 345.6520 |
| +0.130 | 8.11×10¹⁹ | 430.8540 | 9.2868 | 11.6352 | 439.4750 | 3.9224 | 434.8760 |

Between those rows, the 1.0×10¹⁷ electrons per cm³ of a net doping of 10¹⁷ have this σ/τ, in the same unit:

```
    0.5516     0.0124     0.0137
    0.0124     0.5650     0.0053
    0.0137     0.0053     0.5557
```

Dividing by ne²/mₑ = 0.2818, also in that unit, gives 1/m in 1/mₑ:

```
    1.957     0.044     0.049
    0.044     2.005     0.019
    0.049     0.019     1.972
```

Its principal masses are 0.49 along [2 2 1], 0.51 along [−1 1 −2] and 0.52 along [2 −1 −1]. The conductivity mass of grains side by side is their harmonic mean, 0.506 mₑ. The Fermi level lies 0.116 eV from the edge, inside the gap, where one parabolic band of free electrons would hold 2.85×10¹⁷ per cm³. The density-of-states mass is therefore (1.00×10¹⁷/2.85×10¹⁷)^(2/3) = 0.498 mₑ.

With four different tenths of the k-points left out of the fit, though never the two at the edges, the conductivity mass is 0.5054, 0.5054, 0.5056 and 0.5055. Its largest change, 1.7×10⁻⁴ mₑ, is taken as the error from the sampling. BoltzTraP2's four fits and sums, for both carriers, took 22 s on 4 CPUs (AMD EPYC).

Hotter carriers reach further from the edge, where a band is no longer a parabola and other valleys begin:

| Carriers | T (K) | Lightest | Middle | Heaviest | Conductivity mass | Density-of-states mass |
| --- | --- | --- | --- | --- | --- | --- |
| holes | 300 | 1.41 | 8.81 | 15.3 | 3.38 | 6.90 |
| holes | 600 | 1.78 | 10.3 | 23.4 | 4.28 | 6.47 |
| holes | 900 | 2.23 | 12.7 | 29.6 | 5.35 | 6.08 |
| electrons | 300 | 0.487 | 0.507 | 0.524 | 0.506 | 0.498 |
| electrons | 600 | 0.501 | 0.522 | 0.540 | 0.521 | 0.506 |
| electrons | 900 | 0.517 | 0.539 | 0.557 | 0.537 | 0.514 |

### The undoped crystal

A band holds carriers as N = 2(m kT/2πħ²)^(3/2) levels at its edge would, with m the density-of-states mass above. Heat then excites nᵢ = √(N_c N_v) exp(−E_g/2kT) of each kind. The gap is 4.645 + 3.563 = 8.208 eV, with the correction from the dielectric-dependent hybrid of r²SCAN, and is kept at its value for atoms at rest. Hybrids differ in how much exact exchange they mix in, and so in the gap. In the calculation of this polymorph's optics, HSE06 widens it by 6.018 − 4.597 = 1.421 eV. That would multiply nᵢ at 300 K by exp((3.563 − 1.421) eV/2kT), which is about 9.8×10¹⁷, and shows how uncertain nᵢ is.

| T (K) | N_c (per cm³) | N_v (per cm³) | E_g/2kT | nᵢ (per cm³) | Fermi level above the valence top (eV) |
| --- | --- | --- | --- | --- | --- |
| 300 | 8.82×10¹⁸ | 4.55×10²⁰ | 158.76 | 7.16×10⁻⁵⁰ | 4.155 |
| 600 | 2.55×10¹⁹ | 1.17×10²¹ | 79.38 | 5.80×10⁻¹⁵ | 4.203 |
| 900 | 4.80×10¹⁹ | 1.96×10²¹ | 52.92 | 0.00319 | 4.248 |

### The Hall effect

With one kind of carrier alone, a Hall measurement gives n/r in place of the carriers' density n. With one time between collisions, the factor r is 1 for a single parabolic band, and departs from it where bands are warped or where light and heavy carriers conduct together. The sums were taken on a mesh of 105×81×75. For each carrier, S is the sum of v²(−∂f/∂E) along an axis, in 1/mₑ, and A is that of the slopes times the band's curvature in the plane of two axes, in 1/mₑ². For a field along axis 3, r₃ = A₁₂/(S₁S₂), and likewise for the others. None is given where the carriers would have to move along an axis with a mass over 3, since they would hop. A time that changes with energy would raise r. The fit and these sums took 20 s on 16 CPUs (Intel Xeon).

For electrons, axes 1, 2 and 3 lie along [−2 −2 −1], [1 −1 2] and [2 −1 −1].

| T (K) | Per cm³ | S₁ | S₂ | S₃ | A₂₃ | A₁₃ | A₁₂ | r₁ | r₂ | r₃ |
| --- | --- | --- | --- | --- | --- | --- | --- | --- | --- | --- |
| 300 | 10¹⁷ | 2.053 | 1.971 | 1.909 | 3.764 | 3.921 | 4.047 | 1.00 | 1.00 | 1.00 |
| 300 | 10¹⁹ | 2.042 | 1.960 | 1.899 | 3.722 | 3.877 | 4.002 | 1.00 | 1.00 | 1.00 |
| 300 | 10²⁰ | 1.961 | 1.883 | 1.822 | 3.433 | 3.573 | 3.694 | 1.00 | 1.00 | 1.00 |
| 600 | 10¹⁷ | 1.994 | 1.914 | 1.854 | 3.553 | 3.702 | 3.823 | 1.00 | 1.00 | 1.00 |
| 600 | 10¹⁹ | 1.987 | 1.907 | 1.846 | 3.525 | 3.673 | 3.793 | 1.00 | 1.00 | 1.00 |
| 600 | 10²⁰ | 1.922 | 1.843 | 1.784 | 3.294 | 3.436 | 3.549 | 1.00 | 1.00 | 1.00 |
| 900 | 10¹⁷ | 1.934 | 1.854 | 1.795 | 3.341 | 3.484 | 3.599 | 1.00 | 1.00 | 1.00 |
| 900 | 10¹⁹ | 1.927 | 1.848 | 1.789 | 3.319 | 3.461 | 3.576 | 1.00 | 1.00 | 1.00 |
| 900 | 10²⁰ | 1.873 | 1.794 | 1.736 | 3.129 | 3.266 | 3.375 | 1.00 | 1.00 | 1.00 |

### Limits

A mass's error bar is its largest change when a tenth of the k-points is left out of the fit. That covers the sampling alone, and not the functional or the model. No Boltzmann mobility is given for holes. The holes' conductivity mass is over 3 electron masses, so they would go only about an atomic spacing between collisions, and band transport doesn't describe them. No Boltzmann mobility is given for electrons. It would need the static permittivity and the elastic constants of this cell from DFT. Whether the crystal can be doped is a question for its defects.
